# Simulated properties of AlAsXeO5, polymorph S6

The nominal charges in AlAsXeO5 are Al +3, As +5, Xe +2 and O -2. A structure search gave the polymorphs and their orderings their names. “The learned potential” is the interatomic potential of that search. Our DFT code, like VASP, is a plane-wave DFT code. r²SCAN+EpsX is a hybrid whose share of exact exchange is set by the crystal's calculated ε∞. These logs supplement a report on the compound, whose other calculations supply the inputs that aren't derived here.

S6, an ordered state, as relaxed in r²SCAN+rVV10 with no U, in fractional coordinates:
P1; a 5.537, b 9.590, c 25.501, α 93.6, β 96.2, γ 90.0
Al 0.628 0.375 0.259
Al 0.870 0.123 0.741
Al 0.437 0.312 0.874
Al 0.062 0.186 0.125
Al 0.128 0.875 0.259
Al 0.370 0.623 0.741
Al 0.937 0.812 0.874
Al 0.562 0.686 0.125
As 0.129 0.208 0.260
As 0.370 0.290 0.740
As 0.937 0.145 0.875
As 0.561 0.352 0.124
As 0.629 0.708 0.260
As 0.870 0.790 0.740
As 0.437 0.645 0.875
As 0.061 0.852 0.124
Xe 0.749 0.747 0.500
Xe 0.807 0.434 0.615
Xe 0.691 0.061 0.384
Xe 0.249 0.251 0.499
Xe 0.307 0.936 0.615
Xe 0.191 0.564 0.384
Xe 0.999 0.499 0.000
Xe 0.499 0.999 0.000
O 0.096 0.197 0.194
O 0.891 0.464 0.783
O 0.403 0.300 0.806
O 0.114 0.204 0.717
O 0.603 0.204 0.717
O 0.358 0.449 0.717
O 0.384 0.293 0.283
O 0.896 0.293 0.283
O 0.140 0.049 0.283
O 0.607 0.034 0.216
O 0.904 0.134 0.809
O 0.083 0.526 0.168
O 0.594 0.363 0.190
O 0.305 0.267 0.101
O 0.794 0.267 0.101
O 0.550 0.511 0.101
O 0.193 0.231 0.898
O 0.704 0.231 0.898
O 0.948 0.986 0.898
O 0.415 0.971 0.831
O 0.596 0.697 0.194
O 0.391 0.964 0.783
O 0.902 0.800 0.806
O 0.614 0.704 0.717
O 0.103 0.704 0.717
O 0.858 0.949 0.717
O 0.885 0.793 0.283
O 0.396 0.793 0.283
O 0.640 0.549 0.283
O 0.107 0.534 0.216
O 0.404 0.635 0.809
O 0.583 0.026 0.168
O 0.094 0.863 0.190
O 0.805 0.767 0.101
O 0.294 0.767 0.101
O 0.050 0.011 0.101
O 0.693 0.731 0.898
O 0.204 0.731 0.898
O 0.448 0.486 0.898
O 0.915 0.471 0.831
Al has 4 O at 1.73–1.74 Å; As has 4 O at 1.67 Å; O–O contacts of 1.21 Å.
By those neighbours, no two Al share an anion; no two As share an anion; no two Xe share an anion. All the bonds between cations and anions together form isolated groups and sheets.

A calculation below may use another cell or other axes, or relax the structure again.

## Magnetism of AlAsXeO5, polymorph S6

These runs are our DFT code's, and start from VASP's structure. Unless another functional is named they are based on r²SCAN, with a Hubbard U where the polymorph has one.

These runs look for the magnetic ground state. They fix a Hubbard U, try several fillings of the open shells, and go on to compare spin orders where there are any to compare.

Starting structure, polymorph S6, as r²SCAN+rVV10 relaxed it
atoms  volume (Å³ an atom)
64     20.992

The state that goes on, after relaxation of the cell and atoms in r²SCAN+D4, polymorph S6
state    atoms  volume (Å³ an atom)  space group  E (eV)         gap (eV)  moments (μB)
start 1  64     21.367               R-3m         -109296.33874  2.424     O |m| 0.00 to 0.57

The primitive cell to which the supercells and wavevectors below refer, and its spins, polymorph S6
a =   5.5389  -0.0002  -0.0000  (Å; length 5.539)
b =  -0.0010   9.5935  -0.0016  (Å; length 9.594)
c =  -2.7679  -1.5924  25.7354  (Å; length 25.933)
element  fractional position   moment (μB)
O        0.8925 0.4640 0.7843  +0.57
O        0.6061 0.0340 0.2149  +0.57
O        0.0822 0.5258 0.1679  +0.57
O        0.4158 0.9717 0.8314  +0.57

Collinear spin orders in r²SCAN, polymorph S6, with each oxygen molecule as one spin at its centre: the lowest 14 of 16, each against parallel spins in its own supercell (rows of the matrix on the primitive cell)
supercell    spins     above parallel (meV a primitive cell)  gap (eV)
100/010/001  uudd      -0.434                                 2.44
100/010/001  udud      -0.433                                 2.44
101/011/002  uudddduu  -0.433                                 2.44
101/010/002  uududdud  -0.433                                 2.44
101/010/002  uuuudddd  -0.432                                 2.44
101/010/002  uuuddddu  -0.432                                 2.44
101/011/002  uuuudddd  -0.432                                 2.44
100/011/002  ududdudu  -0.218                                 2.43
100/011/002  uuuddddu  -0.218                                 2.43
100/011/002  uduududd  -0.218                                 2.43
100/011/002  udddduuu  -0.217                                 2.43
100/011/002  uududdud  -0.217                                 2.43
100/011/002  uuuudddd  -0.217                                 2.43
100/010/001  uduu      -0.217                                 2.42

The order that is called the lowest from here on, polymorph S6
uudd in 100/010/001

Heisenberg fit, E = −Σ J s·s′ over pairs of unit spins within 13.61 Å, polymorph S6: 16 orders, rms energy 0.325 meV, rms miss of an order that is left out 0.001 meV
pair  distance (Å)  pairs a cell  J (meV)  error (meV)
O–O   5.53–5.54     12            -0.027   0.000
O–O   9.59–9.60     12            -0.000   0.000
O–O   9.87–9.87     2             -0.000   0.000
O–O   11.08–11.08   12            -0.000   0.000
O–O   11.31–11.33   10            0.000    0.000
O–O   11.33–11.33   2             0.000    0.000

Our DFT code, HSE06, polymorph S6, the lowest order, run in supercell 100/010/001
Crystal: 64 atoms, lattice volume = 1367.518 Å³
Magnetization: 0.0000 μB (224.0000 up, 224.0000 down)
Absolute magnetization: 8.3092 μB (∫|ρ↑−ρ↓|, with the PAW one-centre terms)
E sigma→0 (E₀):  -109072.675731 eV

Our DFT code, HSE06, polymorph S6, a rival (udud in 100/010/001), run in supercell 100/010/001
Crystal: 64 atoms, lattice volume = 1367.518 Å³
Magnetization: 0.0000 μB (224.0000 up, 224.0000 down)
Absolute magnetization: 8.3093 μB (∫|ρ↑−ρ↓|, with the PAW one-centre terms)
E sigma→0 (E₀):  -109072.675731 eV

That rival above the lowest order, polymorph S6. It is the closest among the orders that fit one supercell with the lowest, kept their moments before the hybrid and differ from it in the fitted pairs' alignments. The hybrid's difference is rounded to a hundredth of a meV
functional  meV a primitive cell
r²SCAN      0.001
HSE06       0.000

Classical Monte Carlo on the fitted couplings, without anisotropy, polymorph S6. The order parameter m is the root of the spins' share in their strongest wavevector, and the other columns are the largest cell's. χ is from the net moment's mean square with nothing subtracted, so in a cell with a net moment it grows with the cell
T (K)   m, 480 spins  m, 896 spins  m, 3840 spins  C (k_B a spin)  χ (μB/T a spin)  net moment / saturation  wavevector
0.0126  0.791         0.805         0.571          0.94            0.291            0.002                    0.35 0 0.5
0.0167  0.706         0.699         0.581          1.01            0.291            0.002                    0.35 0 0.25
0.0222  0.693         0.771         0.631          1.04            0.284            0.002                    0.35 0 0.75
0.0295  0.743         0.740         0.613          1.15            0.284            0.003                    0.35 0 0.5
0.0391  0.705         0.728         0.547          1.33            0.311            0.003                    0.35 0 0
0.0519  0.674         0.738         0.575          1.08            0.32             0.004                    0.35 0 0.5
0.0688  0.654         0.619         0.442          1.23            0.339            0.004                    0.35 0 0
0.0913  0.564         0.529         0.400          1.75            0.342            0.005                    0.35 0 0.5
0.121   0.379         0.297         0.171          1.40            0.307            0.005                    0.35 0 0.5
0.161   0.264         0.207         0.110          0.86            0.301            0.006                    0.35 0 0.25
0.213   0.222         0.169         0.090          0.50            0.289            0.007                    0.3 0 0

Peaks in that Monte Carlo, polymorph S6
spins  peak of m's variance (K)  maximum of smoothed C (K)  its height (k_B a spin)
480    0.03                      0.105                      2.07
896    0.06                      0.105                      1.96
3840   0.03                      0.105                      1.92
peak of m's variance for 8 sets of couplings drawn from the fit's errors, each cooled through half as many temperatures, 480 spins (K): 0.04, 0.02, 0.02, 0.02, 0.02, 0.03, 0.03, 0.01
their standard deviation (K): 0.01
m at the lowest temperature (0.0126 K), from the smallest cell to the largest: 0.791, 0.805, 0.571
the largest cell's strongest wavevector at the 13 temperatures below the peak: 0.35 0 0.25 at 5; 0.35 0 0.5 at 4; 0.35 0 0.75 at 3; 0.35 0 0 at 1
its highest m there: 0.678, too low to establish an order with one wavevector

The lowest order after its own relaxation in r²SCAN+D4, polymorph S6
state         atoms  volume (Å³ an atom)  space group  E (eV)         gap (eV)  moments (μB)
lowest order  64     21.367               R-3m         -109296.33917  2.451     O |m| 0.00 to 0.57



Our DFT code, the lowest of the runs with spin–orbit coupling, polymorph S6. Fully relativistic potentials give this energy a zero of its own
Magnetization: |M| = 0.0000 μB,  M = (+0.0000, +0.0000, -0.0000) μB
E sigma→0 (E₀):  -109273.622095 eV

Our DFT code, high-frequency dielectric tensor by linear response in HSE06, polymorph S6, and the hybrid's share of exact exchange
  2.148   -0.000    0.000
 -0.000    2.162    0.000
  0.000    0.000    2.130
3 / trace = 3 / 6.440 = 0.466
Our DFT code warned that the k-mesh looks too coarse for this response.

On the structure relaxed in r2SCAN+EpsX+D4, polymorph S6 (64 atoms, R-3m, 20.839 Å³ an atom). The gaps are between the points of a coarse k-mesh, and so are upper limits
method and order                E (eV)         gap (eV)  net moment (μB)  moments (μB)
r2SCAN+EpsX+D4, lowest order    -109261.8552   7.467     0.0              O |m| 0.00 to 0.57
r2SCAN+EpsX+D4, parallel spins  -109261.8551   7.445     8.0              O |m| 0.00 to 0.57
HSE06+D4, lowest order          -109081.20885  4.09      0.0              O |m| 0.00 to 0.53

The lowest order's own cell after that relaxation, and its moments over 0.3 μB, polymorph S6
a =   5.4981   0.0001   0.0001  (Å; length 5.498)
b =  -0.0006   9.5102  -0.0011  (Å; length 9.510)
c =  -2.7471  -1.5774  25.5064  (Å; length 25.702)
element  fractional position   moment (μB)
O        0.8931 0.4637 0.7858  +0.57
O        0.6057 0.0344 0.2135  +0.57
O        0.0829 0.5265 0.1677  -0.57
O        0.4156 0.9714 0.8316  -0.57
O        0.3932 0.9636 0.7858  -0.57
O        0.1055 0.5341 0.2135  -0.57
O        0.5828 0.0265 0.1677  +0.57
O        0.9160 0.4716 0.8316  +0.57

### Limits

An order is the lowest only among the collinear ones that were tried, and on the one state of the open shells that they started from. Any temperature is for classical spins with fitted couplings. For an open f shell that isn't half filled, those leave out the shell's large anisotropy, and the temperature is no prediction.

## Charges and bonding of AlAsXeO5 in polymorph S6

It is one ordered structure, in space group P-1.

Bader's analysis divides space at the surfaces across which the electron density has no gradient, so that each nucleus has a basin. The basins were found in the density of all electrons, rebuilt from the projector-augmented waves, with the weights of Yu and Trinkle in critic2. The smooth valence density was then added up in them, since a grid can't resolve the cusps at the nuclei.

The cell has 64 atoms, and these vectors in Å, which fix the axes x, y and z and all fractional coordinates: a₁ = (5.5370, 0.0001, 0.0006); a₂ = (-0.0005, 9.5900, 0.0000); a₃ = (-2.7640, -1.5877, 25.3008). The density is that of r²SCAN+rVV10 in VASP at 600 eV, on a 3×2×1 mesh of k-points, and is tabulated on a grid of 96×160×432 points. No Hubbard U is added. The spins are in the lowest collinear order that was found for a cell of 64 atoms, with opposed sublattices.

```
       N       E                     dE             d eps       ncg     rms          rms(c)
DAV:   1     0.119297365898E+05    0.11930E+05   -0.13146E+05  8064   0.464E+03
DAV:   2     0.301008474135E+04   -0.89197E+04   -0.83501E+04  4736   0.139E+03
DAV:   3    -0.265886961193E+03   -0.32760E+04   -0.30378E+04  6808   0.471E+02
DAV:   4    -0.830406342073E+03   -0.56452E+03   -0.55618E+03  6752   0.215E+02
DAV:   5    -0.856475320990E+03   -0.26069E+02   -0.25675E+02  6432   0.551E+01
DAV:   6    -0.857562560762E+03   -0.10872E+01   -0.10812E+01  6968   0.100E+01    0.501E+01
DAV:   7    -0.703322723875E+03    0.15424E+03   -0.30449E+01  7784   0.317E+01    0.344E+01
DAV:   8    -0.689139199751E+03    0.14184E+02   -0.13289E+02  7936   0.479E+01    0.172E+01
DAV:   9    -0.689061323654E+03    0.77876E-01   -0.10736E+01  7024   0.133E+01    0.121E+01
DAV:  10    -0.689153412834E+03   -0.92089E-01   -0.14201E+00  7368   0.674E+00    0.686E+00
DAV:  11    -0.689416343917E+03   -0.26293E+00   -0.98133E-01  5992   0.404E+00    0.124E+00
DAV:  12    -0.689434642667E+03   -0.18299E-01   -0.12250E-01  6360   0.136E+00    0.716E-01
DAV:  13    -0.689436529676E+03   -0.18870E-02   -0.28176E-02  7192   0.703E-01    0.324E-01
DAV:  14    -0.689437979378E+03   -0.14497E-02   -0.79493E-03  6840   0.316E-01    0.191E-01
DAV:  15    -0.689438973602E+03   -0.99422E-03   -0.24352E-03  6368   0.208E-01    0.833E-02
DAV:  16    -0.689439007809E+03   -0.34207E-04   -0.53331E-04  6552   0.966E-02    0.539E-02
DAV:  17    -0.689438940155E+03    0.67654E-04   -0.32081E-04  5704   0.708E-02    0.223E-02
DAV:  18    -0.689438895647E+03    0.44508E-04   -0.10804E-04  4536   0.350E-02    0.187E-02
DAV:  19    -0.689438791239E+03    0.10441E-03   -0.87926E-05  4288   0.375E-02    0.120E-02
DAV:  20    -0.689438710366E+03    0.80873E-04   -0.14395E-04  4520   0.478E-02    0.118E-02
DAV:  21    -0.689438699358E+03    0.11008E-04   -0.90379E-05  4200   0.294E-02
   1 F= -.68943870E+03 E0= -.68943870E+03  d E =-.647615E-19  mag=     0.0000
```

This is critic2's table, with the atoms in order of atomic number. Volumes are in bohr³, each of 0.14818 Å³. The last column has the valence electrons in each basin, and the columns cp, ncp and mult, which label the sites, aren't used. Nor are Pop and Lap, the sums of the whole density and its Laplacian, which the cusps spoil.

```
* Integrated atomic properties
# Integrable properties 1 to 4
# Id   cp   ncp   Name  Z   mult     Volume            Pop             Lap          electrons
  1    1    1      O    8   --   1.07920337E+02  9.40112945E+00 -2.52748429E-01  7.41039752E+00
  2    2    2      O    8   --   9.57474482E+01  8.00293751E+00 -8.91239266E-03  6.02107463E+00
  3    3    3      O    8   --   1.07904736E+02  9.43890567E+00 -2.05094951E-01  7.41046592E+00
  4    4    4      O    8   --   1.27757967E+02  9.36735539E+00  6.40509855E-02  7.36576118E+00
  5    5    5      O    8   --   1.27870254E+02  9.36504291E+00  2.65225131E-02  7.36603542E+00
  6    6    6      O    8   --   1.28263059E+02  9.35788462E+00 -1.05643854E-01  7.36680925E+00
  7    7    7      O    8   --   1.28343179E+02  9.44720638E+00 -3.95598555E-02  7.36571417E+00
  8    8    8      O    8   --   1.28419445E+02  9.45522152E+00 -2.48500034E-02  7.36589837E+00
  9    9    9      O    8   --   1.28299987E+02  9.37190351E+00  3.43790650E-01  7.36650921E+00
  10   10   10     O    8   --   9.58120825E+01  7.99450580E+00  1.30657393E-01  6.02142058E+00
  11   11   11     O    8   --   1.07907410E+02  9.39240556E+00 -1.62959098E+00  7.41107912E+00
  12   12   12     O    8   --   9.59326062E+01  8.03412613E+00  2.52048021E-01  6.02142433E+00
  13   13   13     O    8   --   1.07908720E+02  9.46852747E+00 -2.86150080E-01  7.41023559E+00
  14   14   14     O    8   --   1.28283418E+02  9.36925313E+00  1.32331976E-01  7.36555555E+00
  15   15   15     O    8   --   1.28378866E+02  9.37575278E+00  1.45109154E-02  7.36582716E+00
  16   16   16     O    8   --   1.28532351E+02  9.39996551E+00  8.49897631E-01  7.36675056E+00
  17   17   17     O    8   --   1.28345068E+02  9.38042462E+00  2.51359708E-03  7.36551791E+00
  18   18   18     O    8   --   1.28435380E+02  9.38421109E+00  2.11601877E-02  7.36593827E+00
  19   19   19     O    8   --   1.28574621E+02  9.43141657E+00  1.10322393E+00  7.36659988E+00
  20   20   20     O    8   --   9.59856283E+01  8.02180559E+00  8.16432481E-01  6.02184432E+00
  21   21   21     O    8   --   1.07917366E+02  9.40047974E+00 -2.64590253E-01  7.41052662E+00
  22   22   22     O    8   --   9.57962937E+01  8.00219472E+00 -1.57964425E-02  6.02102091E+00
  23   23   23     O    8   --   1.07914335E+02  9.43824979E+00 -1.90800282E-01  7.41044057E+00
  24   24   24     O    8   --   1.28499340E+02  9.36400727E+00  2.69941707E-02  7.36549603E+00
  25   25   25     O    8   --   1.28546793E+02  9.36286735E+00  2.25361073E-02  7.36580129E+00
  26   26   26     O    8   --   1.28452688E+02  9.35625991E+00 -1.15769148E-01  7.36668358E+00
  27   27   27     O    8   --   1.27644163E+02  9.45461310E+00 -5.20298515E-02  7.36593761E+00
  28   28   28     O    8   --   1.27724337E+02  9.46455151E+00 -2.76230171E-02  7.36610007E+00
  29   29   29     O    8   --   1.28150489E+02  9.37287906E+00  3.31949976E-01  7.36658316E+00
  30   30   30     O    8   --   9.57779925E+01  7.99470414E+00  1.32324311E-01  6.02147052E+00
  31   31   31     O    8   --   1.07911504E+02  9.39235004E+00 -1.55294395E+00  7.41110757E+00
  32   32   32     O    8   --   9.59291910E+01  8.03399057E+00  2.27304980E-01  6.02146619E+00
  33   33   33     O    8   --   1.07903664E+02  9.46647201E+00 -2.78756822E-01  7.41023179E+00
  34   34   34     O    8   --   1.28275708E+02  9.37059618E+00  1.42209052E-01  7.36565746E+00
  35   35   35     O    8   --   1.28362592E+02  9.37525845E+00  4.02468654E-02  7.36584369E+00
  36   36   36     O    8   --   1.28532643E+02  9.39927334E+00  7.68854193E-01  7.36673779E+00
  37   37   37     O    8   --   1.28331797E+02  9.38015877E+00 -5.75581040E-03  7.36548116E+00
  38   38   38     O    8   --   1.28407038E+02  9.38433506E+00 -3.37649952E-03  7.36588713E+00
  39   39   39     O    8   --   1.28578833E+02  9.43348020E+00  1.14643372E+00  7.36667645E+00
  40   40   40     O    8   --   9.60054093E+01  8.02246743E+00  9.38723758E-01  6.02180157E+00
  41   41   41     Al   13  --   2.45846651E+01  1.05318046E+01 -3.31997257E-01  4.84663087E-01
  42   42   42     Al   13  --   2.45762109E+01  1.03437720E+01 -5.11528893E-01  4.84527486E-01
  43   43   43     Al   13  --   2.45879297E+01  1.05351726E+01 -2.27385572E-01  4.84769062E-01
  44   44   44     Al   13  --   2.45879593E+01  1.05717115E+01 -1.98762664E-01  4.84627882E-01
  45   45   45     Al   13  --   2.45797726E+01  1.05236703E+01 -3.17442090E-01  4.84662896E-01
  46   46   46     Al   13  --   2.45801840E+01  1.03465635E+01 -5.27092908E-01  4.84516485E-01
  47   47   47     Al   13  --   2.45891991E+01  1.05126379E+01 -2.13296938E-01  4.84792175E-01
  48   48   48     Al   13  --   2.45858328E+01  1.05734391E+01 -2.00482479E-01  4.84613291E-01
  49   49   49     As   33  --   4.96415696E+01  2.90496243E+01  3.13574954E-01  1.20015180E+01
  50   50   50     As   33  --   4.96035537E+01  2.85693106E+01  5.12624214E-02  1.20010476E+01
  51   51   51     As   33  --   4.96827266E+01  3.25631561E+01  1.91349864E+00  1.20012799E+01
  52   52   52     As   33  --   4.96838867E+01  2.90600352E+01  3.79571145E-01  1.20019344E+01
  53   53   53     As   33  --   4.96149379E+01  2.90589643E+01  3.25551156E-01  1.20012568E+01
  54   54   54     As   33  --   4.96345789E+01  2.85711443E+01  4.90936817E-02  1.20013559E+01
  55   55   55     As   33  --   4.96830497E+01  3.25276627E+01  1.86228685E+00  1.20012624E+01
  56   56   56     As   33  --   4.96820590E+01  2.90375973E+01  3.76242339E-01  1.20018584E+01
  57   57   57     Xe   54  --   5.23179183E+02  5.25626606E+01 -3.49690827E-02  8.00026031E+00
  58   58   58     Xe   54  --   4.69678833E+02  5.22022529E+01  3.00712693E-02  7.98373278E+00
  59   59   59     Xe   54  --   4.71245234E+02  5.28455453E+01 -1.85702044E-01  7.98373759E+00
  60   60   60     Xe   54  --   5.23169477E+02  5.31249983E+01 -9.91326509E-02  8.00026100E+00
  61   61   61     Xe   54  --   4.71937495E+02  5.22988133E+01  5.26579073E-03  7.98390357E+00
  62   62   62     Xe   54  --   4.69000890E+02  5.26603576E+01  1.19592224E-01  7.98359091E+00
  63   63   63     Xe   54  --   4.17445680E+02  6.59239603E+01 -2.61585504E+00  7.96701214E+00
  64   64   64     Xe   54  --   4.17416428E+02  6.45014252E+01 -2.43708765E+00  7.96700634E+00
------------------------------------------------------------------------------------------------
  Sum                            9.06625608E+03  1.13342545E+03 -1.37547751E-11  4.48000000E+02
```

critic2 took 24.5 s, reading the grids included, with 16 threads (AMD EPYC).

The basins hold 448.000 of the cell's 448 valence electrons, and fill 1343.48 of its 1343.48 Å³. An atom's charge is the valence count that the calculation gives it, less the electrons N in its basin. Its radius is that of a sphere of the basin's volume.

The moments are sums of VASP's spin density in soft-edged spheres round the atoms, as large as can be without overlapping (radii O 0.55 Å). They miss the spin between the spheres, so they can lie below VASP's projected moments.

| Site | Atoms | Fractional position | Valence | N | Charge (e) | Volume (Å³) | Radius (Å) | Moment in a sphere (μB) |
| --- | --- | --- | --- | --- | --- | --- | --- | --- |
| Al1 | 2 | 0.628 0.375 0.259 | 3 | 0.485 | +2.515 | 3.64 | 0.95 | 0.00, 0.00 |
| Al2 | 2 | 0.870 0.123 0.741 | 3 | 0.485 | +2.515 | 3.64 | 0.95 | 0.00, 0.00 |
| Al3 | 2 | 0.437 0.312 0.874 | 3 | 0.485 | +2.515 | 3.64 | 0.95 | 0.00, 0.00 |
| Al4 | 2 | 0.062 0.186 0.125 | 3 | 0.485 | +2.515 | 3.64 | 0.95 | 0.00, 0.00 |
| As1 | 2 | 0.129 0.208 0.260 | 15 | 12.001 | +2.999 | 7.36 | 1.21 | 0.00, 0.00 |
| As2 | 2 | 0.370 0.290 0.740 | 15 | 12.001 | +2.999 | 7.35 | 1.21 | 0.00, 0.00 |
| As3 | 2 | 0.937 0.145 0.875 | 15 | 12.002 | +2.998 | 7.36 | 1.21 | 0.00, 0.00 |
| As4 | 2 | 0.561 0.352 0.124 | 15 | 12.002 | +2.998 | 7.36 | 1.21 | 0.00, 0.00 |
| Xe1 | 2 | 0.749 0.747 0.500 | 8 | 8.000 | 0.000 | 77.53 | 2.65 | 0.00, 0.00 |
| Xe2 | 2 | 0.807 0.434 0.615 | 8 | 7.984 | +0.016 | 69.55 | 2.55 | 0.00, 0.00 |
| Xe3 | 2 | 0.691 0.061 0.384 | 8 | 7.984 | +0.016 | 69.88 | 2.56 | 0.00, 0.00 |
| Xe4 | 1 | 0.999 0.499 0.000 | 8 | 7.967 | +0.033 | 61.86 | 2.45 | 0.00 |
| Xe5 | 1 | 0.499 0.999 0.000 | 8 | 7.967 | +0.033 | 61.85 | 2.45 | 0.00 |
| O1 | 2 | 0.096 0.197 0.194 | 6 | 7.410 | -1.410 | 15.99 | 1.56 | 0.00, 0.00 |
| O2 | 2 | 0.891 0.464 0.783 | 6 | 6.021 | -0.021 | 14.19 | 1.50 | +0.58, -0.58 |
| O3 | 2 | 0.403 0.300 0.806 | 6 | 7.410 | -1.410 | 15.99 | 1.56 | 0.00, 0.00 |
| O4 | 2 | 0.114 0.204 0.717 | 6 | 7.366 | -1.366 | 18.92 | 1.65 | 0.00, 0.00 |
| O5 | 2 | 0.603 0.204 0.717 | 6 | 7.366 | -1.366 | 18.94 | 1.65 | 0.00, 0.00 |
| O6 | 2 | 0.358 0.449 0.717 | 6 | 7.367 | -1.367 | 19.00 | 1.66 | 0.00, 0.00 |
| O7 | 2 | 0.384 0.293 0.283 | 6 | 7.366 | -1.366 | 19.03 | 1.66 | 0.00, 0.00 |
| O8 | 2 | 0.896 0.293 0.283 | 6 | 7.366 | -1.366 | 19.04 | 1.66 | 0.00, 0.00 |
| O9 | 2 | 0.140 0.049 0.283 | 6 | 7.367 | -1.367 | 19.02 | 1.66 | 0.00, 0.00 |
| O10 | 2 | 0.607 0.034 0.216 | 6 | 6.021 | -0.021 | 14.20 | 1.50 | +0.58, -0.58 |
| O11 | 2 | 0.904 0.134 0.809 | 6 | 7.411 | -1.411 | 15.99 | 1.56 | 0.00, 0.00 |
| O12 | 2 | 0.083 0.526 0.168 | 6 | 6.022 | -0.022 | 14.22 | 1.50 | -0.58, +0.58 |
| O13 | 2 | 0.594 0.363 0.190 | 6 | 7.411 | -1.411 | 15.99 | 1.56 | 0.00, 0.00 |
| O14 | 2 | 0.305 0.267 0.101 | 6 | 7.366 | -1.366 | 19.01 | 1.66 | 0.00, 0.00 |
| O15 | 2 | 0.794 0.267 0.101 | 6 | 7.366 | -1.366 | 19.03 | 1.66 | 0.00, 0.00 |
| O16 | 2 | 0.550 0.511 0.101 | 6 | 7.367 | -1.367 | 19.05 | 1.66 | 0.00, 0.00 |
| O17 | 2 | 0.193 0.231 0.898 | 6 | 7.366 | -1.366 | 19.01 | 1.66 | 0.00, 0.00 |
| O18 | 2 | 0.704 0.231 0.898 | 6 | 7.366 | -1.366 | 19.03 | 1.66 | 0.00, 0.00 |
| O19 | 2 | 0.948 0.986 0.898 | 6 | 7.367 | -1.367 | 19.05 | 1.66 | 0.00, 0.00 |
| O20 | 2 | 0.415 0.971 0.831 | 6 | 6.022 | -0.022 | 14.22 | 1.50 | -0.58, +0.58 |

For an error bar the charges were found again in r²SCAN with lighter settings: 500 eV, a 2×1×1 mesh, a grid of 80×144×360 points and no rVV10.

```
* Integrated atomic properties
# Integrable properties 1 to 4
# Id   cp   ncp   Name  Z   mult     Volume            Pop             Lap          electrons
  1    1    1      O    8   --   1.07576611E+02  9.38302294E+00  3.98760513E-01  7.40744964E+00
  2    2    2      O    8   --   9.64094039E+01  8.03770936E+00 -1.69769976E-01  6.02227976E+00
  3    3    3      O    8   --   1.07546916E+02  9.46440337E+00 -2.78591537E-01  7.40817420E+00
  4    4    4      O    8   --   1.26924320E+02  9.39284101E+00  2.83354855E-01  7.36304390E+00
  5    5    5      O    8   --   1.27260570E+02  9.37528694E+00  1.55703588E-02  7.36335787E+00
  6    6    6      O    8   --   1.27938732E+02  9.35606187E+00 -2.03587694E-01  7.36564455E+00
  7    7    7      O    8   --   1.27564717E+02  9.37846757E+00 -1.34100361E-02  7.36307230E+00
  8    8    8      O    8   --   1.27818213E+02  9.35922529E+00  2.62262701E-01  7.36317777E+00
  9    9    9      O    8   --   1.27995788E+02  9.42146504E+00 -1.85086584E-01  7.36565139E+00
  10   10   10     O    8   --   9.62804625E+01  8.01378935E+00 -1.55225525E-01  6.02228632E+00
  11   11   11     O    8   --   1.07580256E+02  9.37751249E+00 -4.35599580E+00  7.40665867E+00
  12   12   12     O    8   --   9.64923041E+01  7.98126735E+00  1.41645643E+00  6.02224911E+00
  13   13   13     O    8   --   1.07597508E+02  9.35675253E+00  3.86640331E-01  7.40645830E+00
  14   14   14     O    8   --   1.27367571E+02  9.30678508E+00 -2.42873885E-02  7.36336909E+00
  15   15   15     O    8   --   1.27780250E+02  9.30556366E+00  3.54317011E-01  7.36364774E+00
  16   16   16     O    8   --   1.28182646E+02  9.34323510E+00  1.37955051E+00  7.36563597E+00
  17   17   17     O    8   --   1.27426599E+02  9.33565155E+00  3.02070663E-01  7.36315299E+00
  18   18   18     O    8   --   1.27829011E+02  9.35313323E+00  2.09612448E-01  7.36364214E+00
  19   19   19     O    8   --   1.28221242E+02  9.40468697E+00  6.89218707E-01  7.36585370E+00
  20   20   20     O    8   --   9.66438884E+01  8.08240376E+00 -2.30066159E-01  6.02283256E+00
  21   21   21     O    8   --   1.07573450E+02  9.38325748E+00  4.09165180E-01  7.40755272E+00
  22   22   22     O    8   --   9.64619535E+01  8.03753804E+00 -2.25734627E-01  6.02226368E+00
  23   23   23     O    8   --   1.07556236E+02  9.46560475E+00 -3.35461769E-01  7.40815357E+00
  24   24   24     O    8   --   1.27631745E+02  9.39347977E+00  2.07368056E-01  7.36278468E+00
  25   25   25     O    8   --   1.27902462E+02  9.37520137E+00  4.32713565E-02  7.36309280E+00
  26   26   26     O    8   --   1.28116254E+02  9.35703234E+00 -2.02398181E-01  7.36548637E+00
  27   27   27     O    8   --   1.26899252E+02  9.37827920E+00  7.77015999E-02  7.36335632E+00
  28   28   28     O    8   --   1.27153128E+02  9.35756916E+00  2.95852108E-01  7.36340083E+00
  29   29   29     O    8   --   1.27858587E+02  9.42158538E+00 -4.51978745E-02  7.36575483E+00
  30   30   30     O    8   --   9.62491440E+01  8.01351708E+00  2.58757437E-01  6.02233555E+00
  31   31   31     O    8   --   1.07586122E+02  9.37709607E+00 -4.90745986E+00  7.40672543E+00
  32   32   32     O    8   --   9.64901939E+01  7.98192963E+00  1.27136030E+00  6.02228570E+00
  33   33   33     O    8   --   1.07593930E+02  9.35587119E+00  4.04172401E-01  7.40651476E+00
  34   34   34     O    8   --   1.27364090E+02  9.30682145E+00 -4.18290849E-02  7.36344126E+00
  35   35   35     O    8   --   1.27766582E+02  9.30569452E+00  3.05022212E-01  7.36370579E+00
  36   36   36     O    8   --   1.28180824E+02  9.34331284E+00  1.24722083E+00  7.36561454E+00
  37   37   37     O    8   --   1.27412585E+02  9.33660551E+00  2.97457505E-01  7.36311192E+00
  38   38   38     O    8   --   1.27804456E+02  9.35493381E+00  2.66865872E-01  7.36364435E+00
  39   39   39     O    8   --   1.28227313E+02  9.40708575E+00  8.54324331E-01  7.36591872E+00
  40   40   40     O    8   --   9.66654974E+01  8.08462477E+00 -3.63420405E-01  6.02282677E+00
  41   41   41     Al   13  --   2.48122738E+01  1.06368268E+01 -4.39437440E-01  4.87253313E-01
  42   42   42     Al   13  --   2.48102623E+01  1.01877036E+01 -1.06161127E+00  4.87435511E-01
  43   43   43     Al   13  --   2.48114676E+01  1.07408784E+01  7.98662244E-01  4.87245481E-01
  44   44   44     Al   13  --   2.48133327E+01  1.08324598E+01 -3.51601641E-01  4.87130407E-01
  45   45   45     Al   13  --   2.48070437E+01  1.06379794E+01 -4.46930882E-01  4.87250329E-01
  46   46   46     Al   13  --   2.48146764E+01  1.01866624E+01 -1.07099898E+00  4.87428769E-01
  47   47   47     Al   13  --   2.48126075E+01  1.06963478E+01  7.25838496E-01  4.87281624E-01
  48   48   48     Al   13  --   2.48112627E+01  1.08355292E+01 -3.69401898E-01  4.87113600E-01
  49   49   49     As   33  --   4.97808184E+01  2.87273786E+01 -2.66898623E-02  1.20050434E+01
  50   50   50     As   33  --   4.97276111E+01  2.85537984E+01  2.24751912E-01  1.20038515E+01
  51   51   51     As   33  --   4.98895593E+01  4.66251002E+01  5.04729469E+00  1.20059125E+01
  52   52   52     As   33  --   4.98821045E+01  3.02065896E+01  7.05266722E-03  1.20061549E+01
  53   53   53     As   33  --   4.97549422E+01  2.87156703E+01 -7.55539863E-02  1.20047759E+01
  54   54   54     As   33  --   4.97568909E+01  2.85715605E+01  2.81054721E-01  1.20041226E+01
  55   55   55     As   33  --   4.98875968E+01  4.81762071E+01  5.48418882E+00  1.20058196E+01
  56   56   56     As   33  --   4.98792390E+01  3.02200749E+01 -1.95317258E-03  1.20060289E+01
  57   57   57     Xe   54  --   5.23310594E+02  5.30046945E+01 -8.87072173E-01  8.00272870E+00
  58   58   58     Xe   54  --   4.70710045E+02  5.10227739E+01  6.12037227E-01  7.98506376E+00
  59   59   59     Xe   54  --   4.72055839E+02  5.24090560E+01  1.50053715E-01  7.98491560E+00
  60   60   60     Xe   54  --   5.23282712E+02  5.39655974E+01 -7.23701642E-01  8.00271152E+00
  61   61   61     Xe   54  --   4.73075899E+02  5.15641482E+01  7.02703543E-01  7.98534942E+00
  62   62   62     Xe   54  --   4.69720288E+02  5.43496825E+01 -4.84534429E-01  7.98466082E+00
  63   63   63     Xe   54  --   4.19827184E+02  7.48850625E+01 -4.09943014E+00  7.96922101E+00
  64   64   64     Xe   54  --   4.19806091E+02  7.26048039E+01 -3.88280781E+00  7.96921819E+00
  65    --   --    ??   --  --   2.43850967E-01  3.42285098E-04 -4.16011274E-03  3.41232886E-04
  66    --   --    ??   --  --   2.41070394E-01  3.35022084E-04 -6.58380412E-03  3.33982166E-04
------------------------------------------------------------------------------------------------
  Sum                            9.06625608E+03  1.18242357E+03 -2.56091476E-11  4.48000001E+02
```

critic2 took 16.5 s, reading the grids included, with 16 threads (AMD EPYC).

Then they were found with those settings in the hybrid HSE06.

```
       N       E                     dE             d eps       ncg     rms          rms(c)
DAV:   1    -0.460562437071E+03   -0.46056E+03   -0.14134E+01  2800   0.197E+01    0.156E+01
DAV:   2    -0.460673188255E+03   -0.11075E+00   -0.83609E-01  2544   0.316E+00    0.159E+01
DAV:   3    -0.460662355321E+03    0.10833E-01   -0.58845E-02  2960   0.841E-01    0.128E+01
DAV:   4    -0.460651494392E+03    0.10861E-01   -0.46296E-03  1680   0.250E-01    0.966E+00
DAV:   5    -0.460645181663E+03    0.63127E-02   -0.26966E-03  1312   0.195E-01    0.724E+00
DAV:   6    -0.460641791163E+03    0.33905E-02   -0.18537E-03  1200   0.161E-01    0.541E+00
DAV:   7    -0.460639961692E+03    0.18295E-02   -0.10647E-03  1104   0.165E-01    0.404E+00
DAV:   8    -0.460638959846E+03    0.10018E-02   -0.94468E-04  1072   0.137E-01    0.301E+00
DAV:   9    -0.460638421849E+03    0.53800E-03   -0.63281E-04  1056   0.132E-01    0.223E+00
DAV:  10    -0.460638114341E+03    0.30751E-03   -0.46218E-04  1056   0.973E-02    0.166E+00
DAV:  11    -0.460637939379E+03    0.17496E-03   -0.27847E-04  1056   0.869E-02    0.122E+00
DAV:  12    -0.460637830223E+03    0.10916E-03   -0.18268E-04  1056   0.619E-02    0.902E-01
DAV:  13    -0.460637760059E+03    0.70164E-04   -0.10989E-04  1056   0.532E-02    0.663E-01
DAV:  14    -0.460637710517E+03    0.49543E-04   -0.73300E-05  1056   0.391E-02
   1 F= -.46063771E+03 E0= -.46063771E+03  d E =-.129900E-11  mag=     0.0000
```

```
* Integrated atomic properties
# Integrable properties 1 to 4
# Id   cp   ncp   Name  Z   mult     Volume            Pop             Lap          electrons
  1    1    1      O    8   --   1.07756089E+02  9.39242304E+00  3.97987322E-01  7.41795530E+00
  2    2    2      O    8   --   9.67913677E+01  8.03480223E+00 -2.28771494E-01  6.02070249E+00
  3    3    3      O    8   --   1.07725570E+02  9.47370415E+00 -2.99926483E-01  7.41863903E+00
  4    4    4      O    8   --   1.27112411E+02  9.40237468E+00  2.46311746E-01  7.37349628E+00
  5    5    5      O    8   --   1.27453727E+02  9.38481101E+00  4.48903327E-02  7.37379101E+00
  6    6    6      O    8   --   1.28141743E+02  9.36572842E+00 -2.24653757E-01  7.37618728E+00
  7    7    7      O    8   --   1.27759306E+02  9.38805566E+00 -2.77744383E-02  7.37357199E+00
  8    8    8      O    8   --   1.28021509E+02  9.36878819E+00  2.73072799E-01  7.37364140E+00
  9    9    9      O    8   --   1.28205413E+02  9.43114505E+00 -2.46793800E-01  7.37623499E+00
  10   10   10     O    8   --   9.66789192E+01  8.01097188E+00 -2.04891789E-01  6.02078399E+00
  11   11   11     O    8   --   1.07774527E+02  9.38735088E+00 -4.08851473E+00  7.41762312E+00
  12   12   12     O    8   --   9.68408834E+01  7.97727594E+00  1.72659506E+00  6.01943501E+00
  13   13   13     O    8   --   1.07795578E+02  9.36673840E+00  4.32573515E-01  7.41754580E+00
  14   14   14     O    8   --   1.27502487E+02  9.31593362E+00 -3.41359597E-02  7.37312910E+00
  15   15   15     O    8   --   1.27918604E+02  9.31466129E+00  3.27564644E-01  7.37335992E+00
  16   16   16     O    8   --   1.28329151E+02  9.35243315E+00  1.30291453E+00  7.37544167E+00
  17   17   17     O    8   --   1.27558743E+02  9.34477656E+00  2.68427463E-01  7.37290438E+00
  18   18   18     O    8   --   1.27969615E+02  9.36222662E+00  2.22921821E-01  7.37337228E+00
  19   19   19     O    8   --   1.28370475E+02  9.41385260E+00  8.08820681E-01  7.37565268E+00
  20   20   20     O    8   --   9.69937641E+01  8.07841306E+00  1.69020844E-01  6.02004012E+00
  21   21   21     O    8   --   1.07752232E+02  9.39263677E+00  4.10078207E-01  7.41803631E+00
  22   22   22     O    8   --   9.68438994E+01  8.03462288E+00 -2.52564052E-01  6.02068364E+00
  23   23   23     O    8   --   1.07735003E+02  9.47489117E+00 -3.61003251E-01  7.41860864E+00
  24   24   24     O    8   --   1.27824017E+02  9.40301665E+00  1.87435436E-01  7.37324200E+00
  25   25   25     O    8   --   1.28098959E+02  9.38472101E+00  8.09249017E-02  7.37352326E+00
  26   26   26     O    8   --   1.28321857E+02  9.36670309E+00 -2.16912106E-01  7.37603259E+00
  27   27   27     O    8   --   1.27090057E+02  9.38785582E+00  5.58709576E-02  7.37384473E+00
  28   28   28     O    8   --   1.27352841E+02  9.36712693E+00  2.96905914E-01  7.37385552E+00
  29   29   29     O    8   --   1.28066882E+02  9.43126888E+00 -1.13632647E-01  7.37634094E+00
  30   30   30     O    8   --   9.66485309E+01  8.01068886E+00  1.17249723E-01  6.02082358E+00
  31   31   31     O    8   --   1.07780410E+02  9.38693202E+00 -4.62494970E+00  7.41768733E+00
  32   32   32     O    8   --   9.68386577E+01  7.97792606E+00  1.55577225E+00  6.01946093E+00
  33   33   33     O    8   --   1.07792139E+02  9.36586748E+00  4.50876725E-01  7.41761078E+00
  34   34   34     O    8   --   1.27498910E+02  9.31596735E+00 -5.22430014E-02  7.37319898E+00
  35   35   35     O    8   --   1.27904818E+02  9.31479971E+00  2.81188555E-01  7.37342432E+00
  36   36   36     O    8   --   1.28327619E+02  9.35250898E+00  1.17971633E+00  7.37542109E+00
  37   37   37     O    8   --   1.27545443E+02  9.34573213E+00  2.62381736E-01  7.37286529E+00
  38   38   38     O    8   --   1.27945246E+02  9.36403237E+00  2.79262970E-01  7.37337787E+00
  39   39   39     O    8   --   1.28375955E+02  9.41624803E+00  9.77176338E-01  7.37571494E+00
  40   40   40     O    8   --   9.70155870E+01  8.08062897E+00  6.69436804E-02  6.02003240E+00
  41   41   41     Al   13  --   2.49064569E+01  1.06462013E+01 -4.34226469E-01  4.96325742E-01
  42   42   42     Al   13  --   2.49048533E+01  1.01970716E+01 -1.05858385E+00  4.96514812E-01
  43   43   43     Al   13  --   2.49105293E+01  1.07503201E+01  8.00500955E-01  4.96318330E-01
  44   44   44     Al   13  --   2.49123340E+01  1.08418828E+01 -3.40205627E-01  4.96184381E-01
  45   45   45     Al   13  --   2.49014101E+01  1.06473539E+01 -4.41495676E-01  4.96321855E-01
  46   46   46     Al   13  --   2.49090378E+01  1.01960316E+01 -1.06780227E+00  4.96509246E-01
  47   47   47     Al   13  --   2.49117775E+01  1.07057895E+01  7.27065969E-01  4.96355456E-01
  48   48   48     Al   13  --   2.49102674E+01  1.08449544E+01 -3.58056060E-01  4.96168859E-01
  49   49   49     As   33  --   4.86394051E+01  2.86832482E+01 -3.36620975E-02  1.19592053E+01
  50   50   50     As   33  --   4.85918287E+01  2.85098320E+01  2.49600689E-01  1.19581737E+01
  51   51   51     As   33  --   4.87449123E+01  4.65809388E+01  4.56096251E+00  1.19603044E+01
  52   52   52     As   33  --   4.87359277E+01  3.01627231E+01 -3.97543251E-02  1.19604603E+01
  53   53   53     As   33  --   4.86150849E+01  2.86715552E+01 -8.32060546E-02  1.19589531E+01
  54   54   54     As   33  --   4.86198673E+01  2.85276114E+01  3.07793790E-01  1.19584611E+01
  55   55   55     As   33  --   4.87430633E+01  4.81320105E+01  4.96630356E+00  1.19602163E+01
  56   56   56     As   33  --   4.87325907E+01  3.01761933E+01 -4.75167328E-02  1.19603195E+01
  57   57   57     Xe   54  --   5.22946540E+02  5.30053637E+01 -8.92129641E-01  7.99727892E+00
  58   58   58     Xe   54  --   4.70765251E+02  5.10236705E+01  6.95499708E-01  7.98303473E+00
  59   59   59     Xe   54  --   4.72091755E+02  5.24099233E+01  3.08590562E-01  7.98285439E+00
  60   60   60     Xe   54  --   5.22910230E+02  5.39663271E+01 -7.58583359E-01  7.99726558E+00
  61   61   61     Xe   54  --   4.73130385E+02  5.15650186E+01  7.41390677E-01  7.98328293E+00
  62   62   62     Xe   54  --   4.69756379E+02  5.43505842E+01 -2.32509529E-01  7.98263133E+00
  63   63   63     Xe   54  --   4.20038185E+02  7.48862368E+01 -4.61710143E+00  7.96948663E+00
  64   64   64     Xe   54  --   4.20016988E+02  7.26059998E+01 -4.36044282E+00  7.96948583E+00
  65    --   --    ??   --  --   2.26962717E-01  2.98539233E-04 -1.88678633E-02  3.00369031E-04
  66    --   --    ??   --  --   2.25110161E-01  2.93187817E-04 -1.96819030E-02  2.95002181E-04
------------------------------------------------------------------------------------------------
  Sum                            9.06625608E+03  1.18242808E+03 -1.14878163E-10  4.48000001E+02
```

The error bar is the root of the sum of the squares of the two changes in each element's mean. It covers the settings and the choice between these two functionals, and not the choice of how to divide space.

| Element | First run (e) | Lighter settings (e) | HSE06 (e) | ± |
| --- | --- | --- | --- | --- |
| Al | +2.515 | +2.513 | +2.504 | 0.009 |
| As | +2.999 | +2.995 | +3.040 | 0.046 |
| Xe | +0.016 | +0.015 | +0.017 | 0.003 |
| O | -1.106 | -1.104 | -1.112 | 0.008 |

Hirshfeld's rule divides space otherwise. It shares the density at each point among the atoms in proportion to their free, neutral densities, and usually gives smaller charges. Here it was applied to the smooth valence density of the first run.

```
* Integrated atomic properties
# Integrable properties 1 to 4
# Id   cp   ncp   Name  Z   mult     Volume            Pop             Lap          electrons
  1    1    1      O    8   --   6.15172286E+01  8.31689397E+00 -2.47092956E+00  6.33708627E+00
  2    2    2      O    8   --   8.26966836E+01  7.90442989E+00 -4.87064587E-01  5.92272119E+00
  3    3    3      O    8   --   6.15041801E+01  8.35462055E+00 -2.47597875E+00  6.33706993E+00
  4    4    4      O    8   --   7.33439833E+01  8.31309464E+00 -2.35422076E+00  6.32308979E+00
  5    5    5      O    8   --   7.33574476E+01  8.31043038E+00 -2.35371208E+00  6.32306858E+00
  6    6    6      O    8   --   7.34457113E+01  8.30217188E+00 -2.35322628E+00  6.32307441E+00
  7    7    7      O    8   --   7.35732348E+01  8.39293117E+00 -2.36139783E+00  6.32301849E+00
  8    8    8      O    8   --   7.35794296E+01  8.40065285E+00 -2.36183084E+00  6.32297474E+00
  9    9    9      O    8   --   7.34718952E+01  8.31640767E+00 -2.35388729E+00  6.32298691E+00
  10   10   10     O    8   --   8.27363593E+01  7.89569618E+00 -4.84407385E-01  5.92276225E+00
  11   11   11     O    8   --   6.15064140E+01  8.30736025E+00 -2.45739882E+00  6.33706922E+00
  12   12   12     O    8   --   8.28209645E+01  7.93532436E+00 -4.90844721E-01  5.92276962E+00
  13   13   13     O    8   --   6.15177056E+01  8.38444583E+00 -2.47763690E+00  6.33708408E+00
  14   14   14     O    8   --   7.33344725E+01  8.31491028E+00 -2.35437245E+00  6.32280318E+00
  15   15   15     O    8   --   7.33443110E+01  8.32105954E+00 -2.35497672E+00  6.32278407E+00
  16   16   16     O    8   --   7.33375137E+01  8.34397776E+00 -2.35680203E+00  6.32276099E+00
  17   17   17     O    8   --   7.33583859E+01  8.32610011E+00 -2.34294586E+00  6.32278378E+00
  18   18   18     O    8   --   7.33546683E+01  8.32940675E+00 -2.34377455E+00  6.32278510E+00
  19   19   19     O    8   --   7.33524039E+01  8.37558362E+00 -2.34755149E+00  6.32275989E+00
  20   20   20     O    8   --   8.28491727E+01  7.92259861E+00 -4.88408556E-01  5.92278173E+00
  21   21   21     O    8   --   6.15142105E+01  8.31613960E+00 -2.47077732E+00  6.33711092E+00
  22   22   22     O    8   --   8.27249669E+01  7.90369618E+00 -4.87120934E-01  5.92267661E+00
  23   23   23     O    8   --   6.15075383E+01  8.35398000E+00 -2.47598044E+00  6.33706182E+00
  24   24   24     O    8   --   7.36622418E+01  8.30986807E+00 -2.35354113E+00  6.32294943E+00
  25   25   25     O    8   --   7.36454075E+01  8.30836967E+00 -2.35325815E+00  6.32295349E+00
  26   26   26     O    8   --   7.35430637E+01  8.30058888E+00 -2.35279333E+00  6.32299704E+00
  27   27   27     O    8   --   7.32702669E+01  8.40024557E+00 -2.36249641E+00  6.32314404E+00
  28   28   28     O    8   --   7.32815460E+01  8.40990155E+00 -2.36309369E+00  6.32309415E+00
  29   29   29     O    8   --   7.33946705E+01  8.31735065E+00 -2.35419278E+00  6.32302720E+00
  30   30   30     O    8   --   8.27172570E+01  7.89588665E+00 -4.84335719E-01  5.92280496E+00
  31   31   31     O    8   --   6.15084886E+01  8.30728820E+00 -2.45756295E+00  6.33708829E+00
  32   32   32     O    8   --   8.28169436E+01  7.93514707E+00 -4.90874454E-01  5.92277050E+00
  33   33   33     O    8   --   6.15155043E+01  8.38239634E+00 -2.47743836E+00  6.33708236E+00
  34   34   34     O    8   --   7.33241530E+01  8.31617083E+00 -2.35471385E+00  6.32282071E+00
  35   35   35     O    8   --   7.33350610E+01  8.32055460E+00 -2.35506975E+00  6.32278913E+00
  36   36   36     O    8   --   7.33422760E+01  8.34327981E+00 -2.35672018E+00  6.32274724E+00
  37   37   37     O    8   --   7.33595312E+01  8.32586103E+00 -2.34284971E+00  6.32277909E+00
  38   38   38     O    8   --   7.33489486E+01  8.32958291E+00 -2.34373226E+00  6.32278633E+00
  39   39   39     O    8   --   7.33429005E+01  8.37760429E+00 -2.34813384E+00  6.32278489E+00
  40   40   40     O    8   --   8.28635576E+01  7.92332360E+00 -4.88257043E-01  5.92280195E+00
  41   41   41     Al   13  --   1.71641817E+02  1.26315497E+01  5.40056179E+00  2.63634317E+00
  42   42   42     Al   13  --   1.71037676E+02  1.24439160E+01  5.38846736E+00  2.63662007E+00
  43   43   43     Al   13  --   1.68030730E+02  1.26338423E+01  5.39585130E+00  2.63535094E+00
  44   44   44     Al   13  --   1.67952840E+02  1.26705469E+01  5.39007795E+00  2.63536165E+00
  45   45   45     Al   13  --   1.70946139E+02  1.26237076E+01  5.40143396E+00  2.63664004E+00
  46   46   46     Al   13  --   1.71747401E+02  1.24464315E+01  5.38816608E+00  2.63633607E+00
  47   47   47     Al   13  --   1.67983606E+02  1.26113078E+01  5.39565996E+00  2.63535755E+00
  48   48   48     Al   13  --   1.67958438E+02  1.26723088E+01  5.39008555E+00  2.63539512E+00
  49   49   49     As   33  --   1.53800013E+02  3.13413369E+01  4.71232708E+00  1.41942079E+01
  50   50   50     As   33  --   1.53437155E+02  3.08616065E+01  4.71103108E+00  1.41943172E+01
  51   51   51     As   33  --   1.53153173E+02  3.48545758E+01  4.65067148E+00  1.41935807E+01
  52   52   52     As   33  --   1.53091184E+02  3.13508141E+01  4.70632949E+00  1.41937030E+01
  53   53   53     As   33  --   1.53344926E+02  3.13510994E+01  4.71354487E+00  1.41943476E+01
  54   54   54     As   33  --   1.53915161E+02  3.08629498E+01  4.70991300E+00  1.41941557E+01
  55   55   55     As   33  --   1.53151654E+02  3.48191106E+01  4.65143411E+00  1.41935871E+01
  56   56   56     As   33  --   1.53085021E+02  3.13284406E+01  4.70645638E+00  1.41936904E+01
  57   57   57     Xe   54  --   5.19278916E+02  5.25603186E+01 -6.33208198E-03  7.99792263E+00
  58   58   58     Xe   54  --   4.44428551E+02  5.21592337E+01 -7.09200921E-02  7.94151346E+00
  59   59   59     Xe   54  --   4.46041373E+02  5.28025246E+01 -7.09210858E-02  7.94151620E+00
  60   60   60     Xe   54  --   5.19270277E+02  5.31226566E+01 -6.34105912E-03  7.99792366E+00
  61   61   61     Xe   54  --   4.46717692E+02  5.22559704E+01 -7.11897823E-02  7.94184718E+00
  62   62   62     Xe   54  --   4.43769976E+02  5.26171734E+01 -7.06750491E-02  7.94121845E+00
  63   63   63     Xe   54  --   3.73233168E+02  6.58406068E+01 -1.35707564E-01  7.88527433E+00
  64   64   64     Xe   54  --   3.73218491E+02  6.44180893E+01 -1.35614939E-01  7.88528599E+00
------------------------------------------------------------------------------------------------
  Sum                            9.06625608E+03  1.13342545E+03 -1.12656903E-09  4.48000000E+02
```

critic2 took 35.8 s, reading the grids included, with 16 threads (AMD EPYC).

| Element | Valence | Mean N | Hirshfeld charge (e) | Bader charge (e) |
| --- | --- | --- | --- | --- |
| Al | 3 | 2.636 | +0.364 | +2.515 |
| As | 15 | 14.194 | +0.806 | +2.999 |
| Xe | 8 | 7.942 | +0.058 | +0.016 |
| O | 6 | 6.246 | -0.246 | -1.106 |

The nominal charges are oxidation states that were assumed with the composition, and not calculated, so they need not be this structure's. Against them the mean Bader charges are Al +2.52 for +3 (84%), As +3.00 for +5 (60%), Xe +0.02 for +2 (1%) and O -1.11 for -2 (55%).

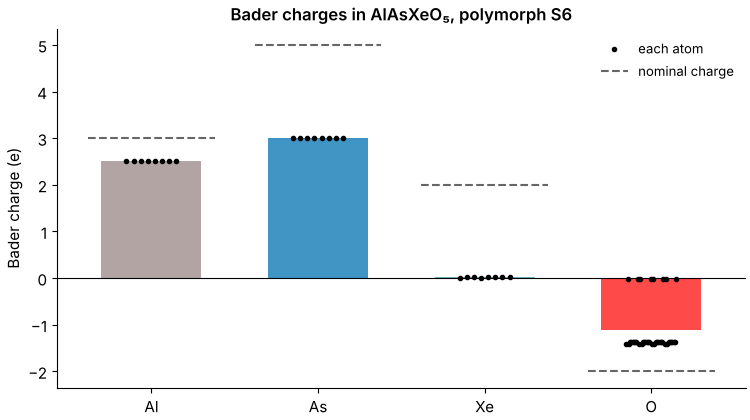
The Bader charge of each atom (dots) and each element's mean (bars), with the assumed nominal charges (dashed).

Neighbours are pairs with no third atom in the sphere that they span, and within 1.2 times either atom's nearest distance, with each distance scaled by the two covalent radii. A contact with under a fifth of the density of the densest one between the same elements is left out, as is one whose line dips twice. Along each pair's straight line the density of all electrons was interpolated, and its least value found. That lies close to the bond critical point of an unbent bond. It is low where closed shells touch, and higher where electrons are shared. Its place divides the distance into two radii.

| Pair | Distance (Å) | In the cell | Least density (e/Å³) | First radius (Å) | Second radius (Å) |
| --- | --- | --- | --- | --- | --- |
| O10–O20 | 1.210 | 2 | 3.720 | 0.60 | 0.60 |
| O12–O2 | 1.210 | 2 | 3.720 | 0.60 | 0.60 |
| As1–O8 | 1.666 | 2 | 1.431 | 0.80 | 0.87 |
| As1–O9 | 1.666 | 2 | 1.431 | 0.80 | 0.87 |
| As1–O7 | 1.666 | 2 | 1.431 | 0.80 | 0.87 |
| As2–O6 | 1.666 | 2 | 1.431 | 0.80 | 0.87 |
| As2–O4 | 1.666 | 2 | 1.431 | 0.80 | 0.87 |
| As2–O5 | 1.666 | 2 | 1.431 | 0.80 | 0.87 |
| As3–O18 | 1.666 | 1 | 1.431 | 0.80 | 0.87 |
| As3–O19 | 1.666 | 1 | 1.431 | 0.80 | 0.87 |
| As4–O14 | 1.666 | 1 | 1.431 | 0.80 | 0.87 |
| As4–O15 | 1.666 | 1 | 1.431 | 0.80 | 0.87 |
| As4–O16 | 1.666 | 1 | 1.431 | 0.80 | 0.87 |
| As3–O17 | 1.666 | 1 | 1.431 | 0.80 | 0.87 |
| As3–O17 | 1.667 | 1 | 1.431 | 0.80 | 0.87 |
| As4–O16 | 1.667 | 1 | 1.431 | 0.80 | 0.87 |
| As4–O15 | 1.667 | 1 | 1.431 | 0.80 | 0.87 |
| As4–O14 | 1.667 | 1 | 1.431 | 0.80 | 0.87 |
| As3–O18 | 1.667 | 1 | 1.431 | 0.80 | 0.87 |
| As3–O19 | 1.667 | 1 | 1.431 | 0.80 | 0.87 |
| As1–O1 | 1.671 | 2 | 1.391 | 0.80 | 0.87 |
| As2–O3 | 1.671 | 2 | 1.392 | 0.80 | 0.87 |
| As3–O11 | 1.671 | 2 | 1.392 | 0.80 | 0.87 |
| As4–O13 | 1.671 | 2 | 1.392 | 0.80 | 0.87 |
| Al3–O3 | 1.734 | 1 | 0.646 | 0.75 | 0.99 |
| Al1–O13 | 1.735 | 2 | 0.645 | 0.75 | 0.99 |
| Al2–O11 | 1.735 | 2 | 0.645 | 0.75 | 0.99 |
| Al4–O1 | 1.735 | 2 | 0.645 | 0.75 | 0.99 |
| Al3–O3 | 1.735 | 1 | 0.645 | 0.75 | 0.99 |
| Al1–O7 | 1.742 | 2 | 0.666 | 0.75 | 0.99 |
| Al1–O8 | 1.742 | 2 | 0.666 | 0.75 | 0.99 |
| Al1–O6 | 1.742 | 2 | 0.666 | 0.75 | 0.99 |
| Al2–O4 | 1.742 | 2 | 0.666 | 0.75 | 0.99 |
| Al2–O9 | 1.742 | 2 | 0.666 | 0.75 | 0.99 |
| Al2–O5 | 1.742 | 2 | 0.666 | 0.75 | 0.99 |
| Al3–O17 | 1.742 | 2 | 0.665 | 0.75 | 0.99 |
| Al3–O16 | 1.742 | 2 | 0.665 | 0.75 | 0.99 |
| Al3–O18 | 1.742 | 2 | 0.665 | 0.75 | 0.99 |
| Al4–O14 | 1.742 | 2 | 0.665 | 0.75 | 0.99 |
| Al4–O15 | 1.742 | 2 | 0.665 | 0.75 | 0.99 |
| Al4–O19 | 1.742 | 2 | 0.665 | 0.75 | 0.99 |
| Xe2–O5 | 3.758 | 1 | 0.029 | 2.10 | 1.65 |
| Xe2–O4 | 3.759 | 1 | 0.029 | 2.11 | 1.65 |
| Xe2–O5 | 3.760 | 1 | 0.029 | 2.11 | 1.65 |
| Xe2–O4 | 3.763 | 1 | 0.029 | 2.11 | 1.66 |
| Xe2–O6 | 3.766 | 1 | 0.029 | 2.11 | 1.66 |
| Xe3–O4 | 3.768 | 1 | 0.029 | 2.11 | 1.66 |
| Xe3–O5 | 3.768 | 1 | 0.029 | 2.11 | 1.66 |
| Xe2–O6 | 3.768 | 1 | 0.029 | 2.11 | 1.66 |
| Xe2–O6 | 3.772 | 1 | 0.029 | 2.11 | 1.66 |
| Xe3–O9 | 3.772 | 1 | 0.029 | 2.11 | 1.66 |
| Xe4–O18 | 3.773 | 1 | 0.029 | 2.11 | 1.66 |
| Xe3–O4 | 3.774 | 1 | 0.028 | 2.11 | 1.66 |
| Xe5–O15 | 3.774 | 1 | 0.029 | 2.11 | 1.66 |
| Xe3–O9 | 3.775 | 1 | 0.028 | 2.11 | 1.66 |
| Xe2–O6 | 3.776 | 1 | 0.028 | 2.11 | 1.66 |
| Xe3–O9 | 3.776 | 1 | 0.028 | 2.11 | 1.66 |
| Xe4–O17 | 3.776 | 1 | 0.028 | 2.11 | 1.66 |
| Xe5–O14 | 3.776 | 1 | 0.028 | 2.11 | 1.66 |
| Xe2–O7 | 3.777 | 1 | 0.028 | 2.12 | 1.66 |
| Xe2–O8 | 3.777 | 1 | 0.028 | 2.12 | 1.66 |
| Xe4–O17 | 3.777 | 1 | 0.028 | 2.12 | 1.66 |
| Xe3–O8 | 3.778 | 1 | 0.028 | 2.12 | 1.66 |
| Xe3–O5 | 3.778 | 1 | 0.028 | 2.12 | 1.66 |
| Xe4–O18 | 3.778 | 1 | 0.028 | 2.12 | 1.66 |
| Xe4–O16 | 3.778 | 1 | 0.028 | 2.12 | 1.66 |
| Xe5–O15 | 3.778 | 1 | 0.028 | 2.12 | 1.66 |
| Xe5–O14 | 3.778 | 1 | 0.028 | 2.12 | 1.66 |
| Xe5–O19 | 3.778 | 1 | 0.028 | 2.12 | 1.66 |
| Xe5–O19 | 3.779 | 2 | 0.028 | 2.12 | 1.66 |
| Xe3–O7 | 3.780 | 1 | 0.028 | 2.12 | 1.66 |
| Xe4–O16 | 3.780 | 3 | 0.028 | 2.12 | 1.66 |
| Xe4–O15 | 3.780 | 1 | 0.028 | 2.12 | 1.66 |
| Xe4–O14 | 3.780 | 1 | 0.028 | 2.12 | 1.66 |
| Xe5–O18 | 3.780 | 1 | 0.028 | 2.12 | 1.66 |
| Xe5–O19 | 3.780 | 1 | 0.028 | 2.12 | 1.66 |
| Xe5–O17 | 3.781 | 1 | 0.028 | 2.12 | 1.66 |
| Xe3–O8 | 3.782 | 1 | 0.028 | 2.12 | 1.66 |
| Xe5–O17 | 3.782 | 1 | 0.028 | 2.12 | 1.66 |
| Xe2–O7 | 3.783 | 1 | 0.028 | 2.12 | 1.66 |
| Xe4–O15 | 3.783 | 1 | 0.028 | 2.12 | 1.66 |
| Xe4–O14 | 3.783 | 1 | 0.028 | 2.12 | 1.66 |
| Xe5–O18 | 3.783 | 1 | 0.028 | 2.12 | 1.66 |
| Xe3–O9 | 3.784 | 1 | 0.028 | 2.12 | 1.66 |
| Xe2–O8 | 3.786 | 1 | 0.028 | 2.12 | 1.67 |
| Xe3–O7 | 3.786 | 1 | 0.028 | 2.12 | 1.67 |
| Xe4–O12 | 4.264 | 1 | 0.009 | 2.47 | 1.79 |
| Xe5–O20 | 4.264 | 1 | 0.009 | 2.47 | 1.79 |
| Xe5–O20 | 4.268 | 1 | 0.009 | 2.48 | 1.79 |
| Xe4–O12 | 4.269 | 1 | 0.009 | 2.48 | 1.79 |
| Xe1–Xe2 | 4.319 | 1 | 0.025 | 2.16 | 2.16 |
| Xe1–Xe2 | 4.320 | 1 | 0.025 | 2.16 | 2.16 |
| Xe1–Xe2 | 4.331 | 1 | 0.025 | 2.17 | 2.17 |
| Xe1–Xe3 | 4.335 | 1 | 0.025 | 2.17 | 2.17 |
| Xe1–Xe2 | 4.335 | 2 | 0.025 | 2.17 | 2.17 |
| Xe1–Xe2 | 4.336 | 1 | 0.025 | 2.17 | 2.17 |
| Xe1–Xe3 | 4.338 | 2 | 0.025 | 2.17 | 2.17 |
| Xe1–Xe3 | 4.339 | 1 | 0.025 | 2.17 | 2.17 |
| Xe1–Xe3 | 4.340 | 1 | 0.025 | 2.17 | 2.17 |
| Xe1–Xe3 | 4.341 | 1 | 0.025 | 2.17 | 2.17 |

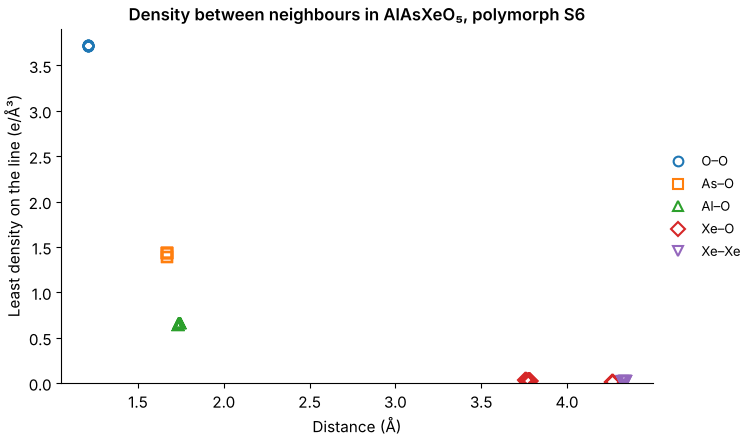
The least electron density on the straight line between each pair of neighbours, against their distance.

This is the density in e/Å³ along the densest contact of each pair of elements, against the share of the way from the first atom to the second.

| Share | O–O, 1.21 Å | As–O, 1.67 Å | Al–O, 1.74 Å | Xe–O, 3.76 Å | Xe–Xe, 4.32 Å |
| --- | --- | --- | --- | --- | --- |
| 0.15 | 15.2 | 75 | 27.5 | 6.54 | 3.35 |
| 0.20 | 7.19 | 35.9 | 11.9 | 1.83 | 1.18 |
| 0.25 | 5.58 | 14.8 | 4.85 | 0.926 | 0.6 |
| 0.30 | 4.91 | 6.17 | 2.04 | 0.515 | 0.293 |
| 0.35 | 4.4 | 2.93 | 1.02 | 0.274 | 0.138 |
| 0.40 | 4.02 | 1.8 | 0.699 | 0.142 | 0.0647 |
| 0.45 | 3.8 | 1.46 | 0.682 | 0.0732 | 0.0338 |
| 0.50 | 3.72 | 1.45 | 0.818 | 0.0408 | 0.0255 |
| 0.55 | 3.8 | 1.63 | 1.08 | 0.0296 | 0.0339 |
| 0.60 | 4.02 | 1.97 | 1.49 | 0.0352 | 0.0648 |
| 0.65 | 4.4 | 2.46 | 2.08 | 0.0645 | 0.138 |
| 0.70 | 4.91 | 3.17 | 2.93 | 0.146 | 0.293 |
| 0.75 | 5.59 | 4.12 | 4.1 | 0.351 | 0.6 |
| 0.80 | 7.19 | 5.28 | 5.55 | 0.892 | 1.18 |
| 0.85 | 15.2 | 7.22 | 7.51 | 2.27 | 3.35 |

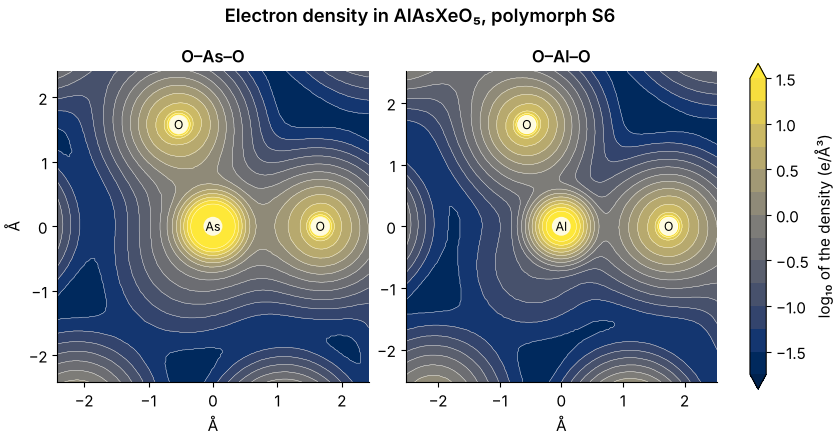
The density of all electrons in planes through O–As–O and O–Al–O, with contours a quarter of a decade apart. Atoms within 0.35 Å of a plane are labelled.

The electron localisation function, ELF, is near 1 where electrons pair, 0.5 in a uniform gas, and near 0 between closed shells. It was found from the smooth valence orbitals, as the mean of the two spins', on a grid of 36×60×160 points, so it is only qualitative near a nucleus, and means nothing inside the cores. These are its values along the same lines.

| Share | O–O | As–O | Al–O | Xe–O | Xe–Xe |
| --- | --- | --- | --- | --- | --- |
| 0.25 | 0.47 | 0.42 | 0.17 | 0.90 | 0.89 |
| 0.30 | 0.59 | 0.53 | 0.37 | 0.88 | 0.84 |
| 0.35 | 0.69 | 0.63 | 0.56 | 0.83 | 0.73 |
| 0.40 | 0.76 | 0.71 | 0.68 | 0.72 | 0.38 |
| 0.45 | 0.80 | 0.75 | 0.76 | 0.41 | 0.05 |
| 0.50 | 0.82 | 0.77 | 0.81 | 0.07 | 0.02 |
| 0.55 | 0.81 | 0.78 | 0.84 | 0.01 | 0.06 |
| 0.60 | 0.76 | 0.80 | 0.86 | 0.02 | 0.39 |
| 0.65 | 0.69 | 0.79 | 0.86 | 0.17 | 0.73 |
| 0.70 | 0.59 | 0.76 | 0.84 | 0.55 | 0.84 |
| 0.75 | 0.48 | 0.68 | 0.80 | 0.75 | 0.89 |

| Pair | Mean ELF where the density is least |
| --- | --- |
| O–O | 0.82 |
| As–O | 0.75 |
| Al–O | 0.72 |
| Xe–O | 0.01 |
| Xe–Xe | 0.02 |

Only the outer shell of Al counts in this ELF, which raises it beside that element even where a bond is ionic. A high value there doesn't show covalent bonding.

Its maxima above 0.6 that lie over 0.45 Å from every nucleus mark bonding pairs, lone pairs, or the closed outer shell of an anion or a cation. One this close to a heavy atom can lie inside its core. In a void with almost no density the function is unreliable. Those over 0.5 Å beyond the nearest atom's covalent radius aren't listed. This is the highest beside each site.

| Nearest site | ELF | Fractional position | Distance (Å) | Next nearest | Its distance (Å) |
| --- | --- | --- | --- | --- | --- |
| Xe5 | 0.90 | 0.528 0.000 0.038 | 0.96 | O17 | 3.15 |
| Xe4 | 0.90 | 0.028 0.500 0.038 | 0.96 | O14 | 3.15 |
| Xe3 | 0.90 | 0.361 0.917 0.650 | 0.94 | O7 | 2.99 |
| Xe2 | 0.90 | 0.778 0.467 0.650 | 0.95 | O7 | 2.96 |
| Xe1 | 0.90 | 0.778 0.750 0.538 | 0.95 | Xe2 | 3.72 |
| O12 | 0.90 | 0.972 0.433 0.844 | 0.58 | O2 | 1.60 |
| O20 | 0.90 | 0.472 0.933 0.844 | 0.58 | O10 | 1.60 |
| O2 | 0.90 | 0.917 0.417 0.769 | 0.59 | O12 | 1.64 |
| O10 | 0.90 | 0.417 0.917 0.769 | 0.59 | O20 | 1.64 |
| O5 | 0.88 | 0.417 0.800 0.306 | 0.60 | As2 | 1.93 |
| O8 | 0.88 | 0.917 0.300 0.306 | 0.60 | As1 | 1.93 |
| O4 | 0.88 | 0.889 0.800 0.306 | 0.60 | As2 | 1.94 |
| O7 | 0.88 | 0.389 0.300 0.306 | 0.60 | As1 | 1.94 |
| O6 | 0.88 | 0.639 0.550 0.306 | 0.60 | As2 | 1.98 |
| O9 | 0.88 | 0.139 0.050 0.306 | 0.60 | As1 | 1.98 |
| O15 | 0.88 | 0.250 0.750 0.919 | 0.58 | As4 | 1.85 |
| O18 | 0.88 | 0.750 0.250 0.919 | 0.58 | As3 | 1.85 |
| O16 | 0.88 | 0.500 0.500 0.919 | 0.58 | As4 | 1.85 |
| O19 | 0.88 | 0.000 0.000 0.919 | 0.58 | As3 | 1.84 |
| O14 | 0.88 | 0.667 0.750 0.919 | 0.58 | As4 | 1.85 |
| O17 | 0.88 | 0.167 0.250 0.919 | 0.58 | As3 | 1.85 |
| O1 | 0.86 | 0.000 0.167 0.188 | 0.61 | Al4 | 1.68 |
| O3 | 0.86 | 0.500 0.667 0.188 | 0.61 | Al3 | 1.68 |

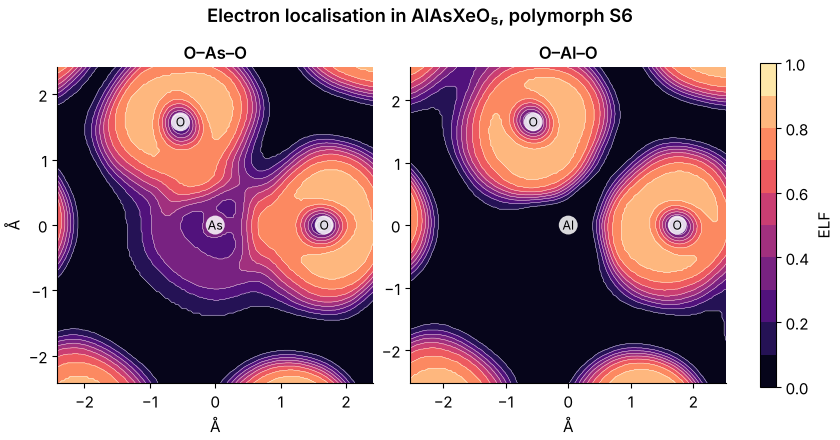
The electron localisation function of the valence electrons in planes through O–As–O and O–Al–O. Atoms within 0.35 Å of a plane are labelled, and values inside their cores mean nothing. Any specks or ragged edges where the density is low are numerical noise.

VASP averages an electron's electrostatic energy in the smooth density over a small sphere round each nucleus. Between atoms of one element, a lower energy tends to bind the core electrons more tightly. It isn't a core level, which also feels exchange and correlation, and the true shape of the atom's own shells inside its sphere. So calculated core levels can split by more or less. These are VASP's values in eV, with the atoms in order of atomic number.

```
 average (electrostatic) potential at core
       1-124.6348       2-128.1219       3-124.6355       4-124.5394       5-124.5398
       6-124.5391       7-124.5392       8-124.5398       9-124.5400      10-128.1217
      11-124.6355      12-128.1217      13-124.6346      14-124.5377      15-124.5378
      16-124.5381      17-124.5378      18-124.5379      19-124.5381      20-128.1227
      21-124.6339      22-128.1226      23-124.6363      24-124.5399      25-124.5400
      26-124.5397      27-124.5396      28-124.5398      29-124.5403      30-128.1217
      31-124.6351      32-128.1219      33-124.6344      34-124.5377      35-124.5378
      36-124.5383      37-124.5376      38-124.5377      39-124.5379      40-128.1220
      41 -82.4501      42 -82.4499      43 -82.4471      44 -82.4493      45 -82.4497
      46 -82.4500      47 -82.4478      48 -82.4485      49 -43.8743      50 -43.8743
      51 -43.8724      52 -43.8725      53 -43.8743      54 -43.8748      55 -43.8722
      56 -43.8724      57 -60.3395      58 -60.3268      59 -60.3275      60 -60.3394
      61 -60.3281      62 -60.3263      63 -60.3218      64 -60.3216
```

| Site | Energy at the core (eV) | Below the element's mean (eV) | Madelung potential of the Bader charges (V) | Of the nominal charges (V) |
| --- | --- | --- | --- | --- |
| Al1 | -82.450 | 0.00 | -26.70 | -47.11 |
| Al2 | -82.450 | 0.00 | -26.70 | -47.10 |
| Al3 | -82.448 | 0.00 | -26.70 | -70.04 |
| Al4 | -82.449 | 0.00 | -26.69 | -70.04 |
| As1 | -43.875 | 0.00 | -31.80 | -63.50 |
| As2 | -43.874 | 0.00 | -31.81 | -63.48 |
| As3 | -43.872 | 0.00 | -31.81 | -86.79 |
| As4 | -43.872 | 0.00 | -31.81 | -86.79 |
| Xe1 | -60.339 | +0.01 | – | +41.09 |
| Xe2 | -60.327 | 0.00 | -2.86 | +21.43 |
| Xe3 | -60.328 | 0.00 | -2.86 | +21.51 |
| Xe4 | -60.322 | -0.01 | -2.93 | -44.21 |
| Xe5 | -60.322 | -0.01 | -2.93 | -44.21 |
| O1 | -124.636 | -0.64 | +24.38 | +2.27 |
| O2 | -128.122 | +2.85 | +2.48 | -21.40 |
| O3 | -124.635 | -0.64 | +24.38 | +2.28 |
| O4 | -124.540 | -0.74 | +21.36 | +28.19 |
| O5 | -124.540 | -0.73 | +21.36 | +28.20 |
| O6 | -124.540 | -0.73 | +21.36 | +28.18 |
| O7 | -124.540 | -0.74 | +21.35 | +28.16 |
| O8 | -124.540 | -0.73 | +21.35 | +28.16 |
| O9 | -124.540 | -0.73 | +21.36 | +28.17 |
| O10 | -128.122 | +2.85 | +2.48 | -21.42 |
| O11 | -124.635 | -0.64 | +24.38 | +1.67 |
| O12 | -128.122 | +2.85 | +2.49 | -29.65 |
| O13 | -124.635 | -0.64 | +24.38 | +1.67 |
| O14 | -124.538 | -0.74 | +21.34 | -2.99 |
| O15 | -124.538 | -0.74 | +21.35 | -2.99 |
| O16 | -124.538 | -0.74 | +21.35 | -2.98 |
| O17 | -124.538 | -0.74 | +21.35 | -2.98 |
| O18 | -124.538 | -0.74 | +21.35 | -2.98 |
| O19 | -124.538 | -0.74 | +21.35 | -2.99 |
| O20 | -128.122 | +2.85 | +2.49 | -29.66 |

The Madelung potentials are Ewald sums over point charges at the other nuclei. A higher one binds electrons more tightly, but it leaves out the atom's own charge and the shapes of its neighbours, so it need not follow small shifts. Their energy, E = ½ Σ qV, is -17.78 eV per atom with the Bader charges and -35.00 with the nominal ones.

## Thermal expansion and heat capacity of polymorph S6

The phonons here are calculated in the learned interatomic potential that was used for the structure search.

### Polymorph S6

The structure (P-1, 64 atoms) was taken from DFT and relaxed again in the learned potential, since phonons need a structure at rest in the forces that are used. Its volume went from 20.992 to 20.921 Å³ per atom, a change of −0.3%, and the furthest that an atom moved within the cell was 0.101 Å. The conventional cell is then a = 5.530, b = 9.579 and c = 25.478 Å, with α = 93.6°, β = 96.2° and γ = 90.0°.

The force constants come from moving each of the 64 atoms of the primitive cell by ±0.02 Å along three axes, in a supercell of 1792 atoms. On a mesh of 12×8×2 wave vectors, which avoids Γ, the frequencies reach 47.51 THz and average 12.05 THz. As interpolated, the lowest is imaginary, at 0.24i THz, and the 0.02% of the modes that are imaginary or under 0.1 THz are left out of every sum.

The softest interpolated modes were calculated again in supercells that hold their wave vectors, which are given in the conventional cell's reciprocal axes.

| q | Atoms in the supercell | Lowest mode as interpolated (THz) | Calculated directly (THz) |
| --- | --- | --- | --- |
| (0, 0, −1/3) | 192 | 0.31i | 0.14 |
| (0, 0, 1/2) | 128 | 0.34i | 0.19 |

The harmonic modes give the following.

| T (K) | Heat capacity at a fixed cell (J/(K mol of atoms)) | Vibrational entropy (J/(K mol of atoms)) |
| --- | --- | --- |
| 50 | 6.42 | 6.10 |
| 100 | 10.55 | 11.93 |
| 150 | 13.32 | 16.77 |
| 200 | 15.34 | 20.89 |
| 250 | 16.90 | 24.48 |
| 300 | 18.15 | 27.68 |
| 350 | 19.17 | 30.56 |
| 400 | 20.01 | 33.17 |
| 450 | 20.70 | 35.57 |
| 500 | 21.27 | 37.78 |
| 600 | 22.14 | 41.74 |
| 700 | 22.75 | 45.20 |
| 800 | 23.19 | 48.27 |
| 900 | 23.51 | 51.02 |
| 1000 | 23.75 | 53.51 |

As a test, six supercells were drawn from the harmonic phonons' own distribution of displacements, with zero-point motion. This is the rms force that the harmonic constants miss in them, as a share of the whole, at the first of 100, 300 and 600 K where it passes 40%. The test's supercell is smaller than the phonons', and has harmonic constants of its own. A large share need not shift an element's mean frequency much.

| T (K) | All atoms of S6 | O | Al | As | Xe |
| --- | --- | --- | --- | --- | --- |
| 100 | 30% | 34% | 20% | 18% | 44% |
| 300 | 51% | 59% | 23% | 22% | 70% |

Polymorph S6's thermal expansion couldn't be calculated. To first order, warming to 300 K would strain it by 2.4% in the mean and 7.5% along one direction, and that theory is used only up to 1.7% and 3%. On the 12×8×2 mesh that gives the expansion, which can miss softer modes between its points, its lowest interpolated branch reaches 0.24i THz, and so soft a branch can make the strains from warming far too large. With the force constants interpolated between the supercell's own wave vectors, S6 has imaginary modes down to 0.34i THz, which are left out of any sum that meets them. At q = (0, 0, 1/2) in the conventional cell's reciprocal axes, interpolation gives 0.34i THz, and a supercell that holds that wave vector gives 0.19 THz. So that mode is an artefact of the interpolation. False softness tends to overstate the atoms' thermal motion, and makes other values that hang on the lowest modes less sure. The potential has no spins, so magnetic order, its heat capacity and its coupling to the lattice are left out. In S6 51% of the rms force at 300 K isn't harmonic, so its values at that temperature and above are rough. For Xe in S6 44% of the rms force isn't harmonic at 100 K, so that element's motion is rough from there. No separate long-range electric term is added to the phonons, so the splitting of longitudinal from transverse optical modes is missing at Γ and rough near it. Values above room temperature assume that the phase survives.

## Thermal conductivity of the lattice of polymorph S6

The phonons here are calculated in the learned interatomic potential that was used for the structure search.

Phonons carry heat in two ways. Each mode travels as a particle until it is scattered, which gives κ = Σ c·v·v·τ/V from its heat capacity c, group velocity v and lifetime τ. Where branches lie closer together than their widths, heat also passes between them like a wave. That second part, the coherence, comes from the terms of the Green–Kubo formula that join two different branches at one wave vector, each weighted by a Lorentzian of their difference in frequency with the sum of their widths. It is negligible in simple crystals, but its share grows with temperature, and it can dominate in large or soft cells. Both need the modes' widths, and so the cubic part of the energy.

### Polymorph S6

The structure (64 atoms in the primitive cell) is at rest in the potential, and its harmonic constants come from a supercell of 1792 atoms.

#### How anharmonic it is

Six supercells were drawn at each temperature from the harmonic phonons' own distribution of displacements, with zero-point motion and without modes under 0.3 THz. The measure is the rms of the force that the harmonic constants miss, over the rms of the whole force. The test's supercell is smaller than the phonons', and has harmonic constants of its own. Perturbation theory is taken here to be rough where that passes 0.4.

| T (K) | All atoms | O | Al | As | Xe |
| --- | --- | --- | --- | --- | --- |
| 100 | 0.298 | 0.340 | 0.202 | 0.176 | 0.439 |
| 300 | 0.510 | 0.589 | 0.232 | 0.216 | 0.696 |
| 600 | 0.680 | 0.770 | 0.292 | 0.298 | 0.891 |

#### Third-order force constants

Each atom of the primitive cell was moved by ±0.03 Å along each axis, together with each atom within 5.97 Å of it, in a supercell of 256 atoms. That took 126,864 supercells. From the force F on a third atom, Φ = −[F(+,+) − F(+,−) − F(−,+) + F(−,−)]/(4h²), where h is the step. The constants were kept for the 108,700 ordered sets of three atoms, the first in the primitive cell, that all lie within that range of one another. They should not depend on the order of the three, and averaging over the orders changed them by 0.21%. They should also sum to zero over any one atom, since moving the whole crystal costs nothing. The cut-off breaks that rule slightly, and restoring it changed them by 0.18%.

#### Widths

A mode decays into two others, or merges with one, at a rate given by the golden rule, and its width is that rate over 2π. The sum runs over a mesh of 96 wave vectors, of which 50 are distinct, with tetrahedra for the conservation of energy. Natural isotopes add a width that doesn't depend on temperature. Widths here are full widths in THz, and a lifetime is τ = 1/(2π × width). These are the optical modes at Γ. The rule fails for a mode that is wider than its frequency, and overstates the isotopes' width in a flat branch. No separate long-range electric term is added to the phonons, so the splitting of longitudinal from transverse optical modes is missing at Γ and rough near it.

| Mode | THz | Width at 100 K | 300 K | 600 K | From isotopes | Lifetime at 300 K (ps) |
| --- | --- | --- | --- | --- | --- | --- |
| 4 | 0.26 | 0.0476 | 0.1445 | overdamped | 0.0000 | 1.10 |
| 5 | 0.34 | 0.0427 | 0.1292 | 0.2587 | 0.0003 | 1.23 |
| 6 | 0.38 | 0.1788 | overdamped | overdamped | 0.0000 | overdamped |
| 7 | 0.39 | 0.1430 | overdamped | overdamped | 0.0000 | overdamped |
| 8 | 0.39 | 0.0660 | 0.1995 | overdamped | 0.0001 | 0.797 |
| 9 | 0.48 | 0.0292 | 0.0883 | 0.1767 | 0.0000 | 1.80 |
| 10 | 0.48 | 0.0305 | 0.0923 | 0.1848 | 0.0000 | 1.72 |
| 11 | 0.50 | 0.0089 | 0.0272 | 0.0545 | 0.0000 | 5.85 |
| 12 | 0.64 | 0.0118 | 0.0358 | 0.0717 | 0.0000 | 4.44 |
| 13 | 0.66 | 0.2700 | overdamped | overdamped | 0.0002 | overdamped |
| 14 | 0.72 | 0.2354 | 0.7100 | overdamped | 0.0002 | 0.224 |
| 15 | 0.75 | 0.0179 | 0.0543 | 0.1086 | 0.0021 | 2.82 |
| 16 | 0.78 | overdamped | overdamped | overdamped | 0.0003 | overdamped |
| 17 | 0.78 | overdamped | overdamped | overdamped | 0.0003 | overdamped |
| 18 | 0.80 | 0.0099 | 0.0301 | 0.0604 | 0.0003 | 5.22 |
| 19 | 0.87 | 0.0066 | 0.0201 | 0.0403 | 0.0001 | 7.86 |
| 20 | 0.87 | 0.0068 | 0.0208 | 0.0418 | 0.0001 | 7.60 |
| 21 | 0.92 | 0.0235 | 0.0705 | 0.1410 | 0.0008 | 2.23 |
| 22 | 0.95 | 0.0817 | 0.2447 | 0.4894 | 0.0002 | 0.650 |
| 23 | 0.95 | 0.0551 | 0.1652 | 0.3303 | 0.0002 | 0.962 |
| 24 | 1.00 | 0.0773 | 0.2327 | 0.4656 | 0.0008 | 0.681 |
| 25 | 1.02 | 0.3383 | 1.0114 | overdamped | 0.0005 | 0.157 |
| 26 | 1.08 | 0.1374 | 0.4116 | 0.8230 | 0.0018 | 0.385 |
| 27 | 1.13 | 0.4145 | overdamped | overdamped | 0.0022 | overdamped |
| 28 | 1.14 | 0.0180 | 0.0543 | 0.1086 | 0.0598 | 1.39 |
| 29 | 1.18 | 0.3313 | 0.9894 | overdamped | 0.0003 | 0.161 |
| 30 | 1.29 | 0.1987 | 0.5937 | 1.1869 | 0.0003 | 0.268 |
| 31 | 1.38 | 0.0520 | 0.1683 | 0.3396 | 0.0000 | 0.946 |
| 32 | 1.39 | 0.0355 | 0.1190 | 0.2412 | 0.0000 | 1.34 |
| 33 | 1.61 | 0.1213 | 0.4147 | 0.8435 | 0.0000 | 0.384 |
| 34 | 1.61 | 0.1199 | 0.4104 | 0.8347 | 0.0000 | 0.388 |
| 35 | 1.72 | 0.1125 | 0.3862 | 0.7856 | 0.0000 | 0.412 |
| 36 | 1.72 | 0.1185 | 0.4055 | 0.8246 | 0.0000 | 0.392 |
| 37 | 2.20 | 0.0124 | 0.0482 | 0.0991 | 0.0004 | 3.27 |
| 38 | 2.20 | 0.0122 | 0.0475 | 0.0975 | 0.0004 | 3.33 |
| 39 | 2.31 | 0.0285 | 0.1012 | 0.2069 | 0.0000 | 1.57 |
| 40 | 2.32 | 0.0287 | 0.1020 | 0.2085 | 0.0000 | 1.56 |
| 41 | 2.33 | 0.0115 | 0.0425 | 0.0869 | 0.0002 | 3.72 |
| 42 | 2.34 | 0.0110 | 0.0406 | 0.0831 | 0.0002 | 3.89 |
| 43 | 2.57 | 0.0087 | 0.0320 | 0.0661 | 0.0000 | 4.97 |
| 44 | 2.57 | 0.0090 | 0.0336 | 0.0694 | 0.0000 | 4.74 |
| 45 | 2.57 | 0.0084 | 0.0316 | 0.0655 | 0.0000 | 5.03 |
| 46 | 2.57 | 0.0087 | 0.0327 | 0.0677 | 0.0000 | 4.87 |
| 47 | 2.75 | 0.0134 | 0.0454 | 0.0924 | 0.0000 | 3.51 |
| 48 | 2.76 | 0.0126 | 0.0428 | 0.0872 | 0.0000 | 3.72 |
| 49 | 3.05 | 0.0154 | 0.0593 | 0.1226 | 0.0002 | 2.67 |
| 50 | 3.05 | 0.0154 | 0.0594 | 0.1227 | 0.0002 | 2.67 |
| 51 | 3.29 | 0.0178 | 0.0578 | 0.1167 | 0.0009 | 2.71 |
| 52 | 3.29 | 0.0181 | 0.0586 | 0.1183 | 0.0005 | 2.69 |
| 53 | 3.39 | 0.0095 | 0.0318 | 0.0644 | 0.0002 | 4.97 |
| 54 | 3.39 | 0.0097 | 0.0323 | 0.0654 | 0.0002 | 4.89 |
| 55 | 3.39 | 0.0098 | 0.0327 | 0.0663 | 0.0002 | 4.82 |
| 56 | 3.39 | 0.0098 | 0.0329 | 0.0666 | 0.0002 | 4.81 |
| 57 | 3.62 | 0.0132 | 0.0508 | 0.1045 | 0.0044 | 2.88 |
| 58 | 3.62 | 0.0143 | 0.0553 | 0.1138 | 0.0053 | 2.63 |
| 59 | 3.62 | 0.0191 | 0.0791 | 0.1654 | 0.0017 | 1.97 |
| 60 | 3.62 | 0.0190 | 0.0785 | 0.1640 | 0.0029 | 1.95 |
| 61 | 3.62 | 0.0193 | 0.0803 | 0.1679 | 0.0025 | 1.92 |
| 62 | 3.63 | 0.0184 | 0.0755 | 0.1578 | 0.0014 | 2.07 |
| 63 | 3.66 | 0.0288 | 0.0958 | 0.1939 | 0.0040 | 1.60 |
| 64 | 3.66 | 0.0288 | 0.0960 | 0.1944 | 0.0039 | 1.59 |
| 65 | 3.74 | 0.0217 | 0.0889 | 0.1860 | 0.0002 | 1.79 |
| 66 | 3.74 | 0.0208 | 0.0839 | 0.1750 | 0.0002 | 1.89 |
| 67 | 3.75 | 0.0209 | 0.0849 | 0.1773 | 0.0002 | 1.87 |
| 68 | 3.75 | 0.0219 | 0.0898 | 0.1877 | 0.0002 | 1.77 |
| 69 | 3.84 | 0.0228 | 0.0952 | 0.2004 | 0.0002 | 1.67 |
| 70 | 3.85 | 0.0230 | 0.0951 | 0.1999 | 0.0002 | 1.67 |
| 71 | 4.21 | 0.0144 | 0.0609 | 0.1279 | 0.0002 | 2.61 |
| 72 | 4.22 | 0.0143 | 0.0608 | 0.1275 | 0.0002 | 2.61 |
| 73 | 4.26 | 0.0094 | 0.0349 | 0.0725 | 0.0001 | 4.55 |
| 74 | 4.26 | 0.0094 | 0.0353 | 0.0735 | 0.0001 | 4.49 |
| 75 | 4.35 | 0.0166 | 0.0634 | 0.1316 | 0.0001 | 2.51 |
| 76 | 4.35 | 0.0168 | 0.0647 | 0.1347 | 0.0002 | 2.45 |
| 77 | 4.74 | 0.0547 | 0.1836 | 0.3774 | 0.0003 | 0.866 |
| 78 | 4.75 | 0.0559 | 0.1866 | 0.3833 | 0.0003 | 0.852 |
| 79 | 5.88 | 0.1721 | 0.5221 | 1.0538 | 0.0001 | 0.305 |
| 80 | 5.88 | 0.1813 | 0.5450 | 1.0981 | 0.0001 | 0.292 |
| 81 | 5.89 | 0.1826 | 0.5505 | 1.1100 | 0.0001 | 0.289 |
| 82 | 5.89 | 0.1658 | 0.5025 | 1.0138 | 0.0001 | 0.317 |
| 83 | 5.97 | 0.1360 | 0.3861 | 0.7745 | 0.0001 | 0.412 |
| 84 | 5.97 | 0.1361 | 0.3858 | 0.7737 | 0.0000 | 0.412 |
| 85 | 6.01 | 0.0361 | 0.1019 | 0.2034 | 0.0000 | 1.56 |
| 86 | 6.02 | 0.0351 | 0.1000 | 0.1997 | 0.0000 | 1.59 |
| 87 | 6.66 | 0.0465 | 0.1561 | 0.3221 | 0.0001 | 1.02 |
| 88 | 6.67 | 0.0456 | 0.1507 | 0.3107 | 0.0001 | 1.06 |
| 89 | 7.35 | 0.1553 | 0.4185 | 0.8348 | 0.0001 | 0.380 |
| 90 | 7.37 | 0.1466 | 0.3959 | 0.7896 | 0.0001 | 0.402 |
| 91 | 7.62 | 0.1409 | 0.3746 | 0.7470 | 0.0000 | 0.425 |
| 92 | 7.66 | 0.1230 | 0.3300 | 0.6593 | 0.0000 | 0.482 |
| 93 | 8.47 | 0.0782 | 0.2662 | 0.5638 | 0.0000 | 0.598 |
| 94 | 8.47 | 0.0781 | 0.2569 | 0.5395 | 0.0000 | 0.620 |
| 95 | 8.55 | 0.0648 | 0.2259 | 0.4779 | 0.0002 | 0.704 |
| 96 | 8.55 | 0.0650 | 0.2213 | 0.4651 | 0.0002 | 0.718 |
| 97 | 9.37 | 0.0226 | 0.0808 | 0.1742 | 0.0004 | 1.96 |
| 98 | 9.40 | 0.0232 | 0.0811 | 0.1743 | 0.0002 | 1.96 |
| 99 | 9.42 | 0.0545 | 0.1598 | 0.3262 | 0.0008 | 0.991 |
| 100 | 9.43 | 0.0482 | 0.1426 | 0.2913 | 0.0011 | 1.11 |
| 101 | 9.43 | 0.0528 | 0.1548 | 0.3157 | 0.0011 | 1.02 |
| 102 | 9.43 | 0.0521 | 0.1525 | 0.3110 | 0.0011 | 1.04 |
| 103 | 9.79 | 0.0478 | 0.1626 | 0.3384 | 0.0002 | 0.978 |
| 104 | 9.79 | 0.0470 | 0.1577 | 0.3269 | 0.0003 | 1.01 |
| 105 | 9.80 | 0.0157 | 0.0683 | 0.1519 | 0.0005 | 2.31 |
| 106 | 9.80 | 0.0158 | 0.0668 | 0.1478 | 0.0007 | 2.36 |
| 107 | 9.81 | 0.0163 | 0.0689 | 0.1521 | 0.0013 | 2.27 |
| 108 | 9.81 | 0.0163 | 0.0678 | 0.1493 | 0.0016 | 2.29 |
| 109 | 9.98 | 0.0358 | 0.1249 | 0.2609 | 0.0010 | 1.26 |
| 110 | 9.99 | 0.0349 | 0.1186 | 0.2460 | 0.0009 | 1.33 |
| 111 | 10.00 | 0.0346 | 0.1128 | 0.2331 | 0.0008 | 1.40 |
| 112 | 10.00 | 0.0336 | 0.1089 | 0.2246 | 0.0008 | 1.45 |
| 113 | 10.24 | 0.0495 | 0.1139 | 0.2208 | 0.0011 | 1.38 |
| 114 | 10.24 | 0.0505 | 0.1156 | 0.2239 | 0.0012 | 1.36 |
| 115 | 10.29 | 0.1087 | 0.2458 | 0.4757 | 0.0012 | 0.644 |
| 116 | 10.29 | 0.1068 | 0.2417 | 0.4678 | 0.0011 | 0.655 |
| 117 | 10.52 | 0.0638 | 0.1606 | 0.3188 | 0.0003 | 0.989 |
| 118 | 10.53 | 0.0638 | 0.1605 | 0.3187 | 0.0002 | 0.990 |
| 119 | 10.74 | 0.0710 | 0.1754 | 0.3500 | 0.0005 | 0.905 |
| 120 | 10.77 | 0.0734 | 0.1824 | 0.3652 | 0.0006 | 0.870 |
| 121 | 11.16 | 0.1200 | 0.2829 | 0.5592 | 0.0007 | 0.561 |
| 122 | 11.16 | 0.1218 | 0.2872 | 0.5679 | 0.0007 | 0.553 |
| 123 | 11.35 | 0.0227 | 0.0658 | 0.1370 | 0.0015 | 2.36 |
| 124 | 11.35 | 0.0229 | 0.0668 | 0.1391 | 0.0013 | 2.34 |
| 125 | 11.35 | 0.0233 | 0.0678 | 0.1413 | 0.0013 | 2.30 |
| 126 | 11.35 | 0.0229 | 0.0666 | 0.1387 | 0.0012 | 2.35 |
| 127 | 11.60 | 0.0187 | 0.0676 | 0.1451 | 0.0005 | 2.34 |
| 128 | 11.60 | 0.0189 | 0.0680 | 0.1459 | 0.0005 | 2.32 |
| 129 | 13.50 | 0.1222 | 0.3301 | 0.6746 | 0.0003 | 0.482 |
| 130 | 13.53 | 0.1136 | 0.3047 | 0.6217 | 0.0002 | 0.522 |
| 131 | 13.76 | 0.2015 | 0.4475 | 0.8766 | 0.0000 | 0.356 |
| 132 | 13.76 | 0.1796 | 0.4037 | 0.7948 | 0.0000 | 0.394 |
| 133 | 16.02 | 0.0907 | 0.1998 | 0.3908 | 0.0013 | 0.792 |
| 134 | 16.04 | 0.0999 | 0.2185 | 0.4267 | 0.0012 | 0.724 |
| 135 | 16.23 | 0.0548 | 0.1139 | 0.2179 | 0.0006 | 1.39 |
| 136 | 17.01 | 0.1067 | 0.2147 | 0.4123 | 0.0002 | 0.741 |
| 137 | 17.11 | 0.0882 | 0.1697 | 0.3205 | 0.0004 | 0.936 |
| 138 | 17.12 | 0.0920 | 0.1783 | 0.3378 | 0.0003 | 0.891 |
| 139 | 18.10 | 0.1349 | 0.2391 | 0.4428 | 0.0012 | 0.662 |
| 140 | 18.19 | 0.0808 | 0.1455 | 0.2726 | 0.0008 | 1.09 |
| 141 | 18.19 | 0.0734 | 0.1344 | 0.2530 | 0.0009 | 1.18 |
| 142 | 18.20 | 0.1345 | 0.2363 | 0.4355 | 0.0012 | 0.670 |
| 143 | 18.21 | 0.0734 | 0.1359 | 0.2565 | 0.0007 | 1.17 |
| 144 | 18.21 | 0.0767 | 0.1423 | 0.2694 | 0.0006 | 1.11 |
| 145 | 18.22 | 0.0781 | 0.1434 | 0.2692 | 0.0008 | 1.10 |
| 146 | 18.22 | 0.0863 | 0.1573 | 0.2951 | 0.0007 | 1.01 |
| 147 | 18.22 | 0.0834 | 0.1524 | 0.2857 | 0.0006 | 1.04 |
| 148 | 18.22 | 0.0804 | 0.1464 | 0.2742 | 0.0006 | 1.08 |
| 149 | 18.26 | 0.0662 | 0.1247 | 0.2425 | 0.0029 | 1.25 |
| 150 | 18.26 | 0.0610 | 0.1162 | 0.2271 | 0.0027 | 1.34 |
| 151 | 18.29 | 0.0777 | 0.1430 | 0.2753 | 0.0015 | 1.10 |
| 152 | 18.29 | 0.0777 | 0.1432 | 0.2758 | 0.0015 | 1.10 |
| 153 | 18.32 | 0.1086 | 0.1959 | 0.3756 | 0.0022 | 0.804 |
| 154 | 18.33 | 0.1064 | 0.1911 | 0.3661 | 0.0033 | 0.818 |
| 155 | 19.55 | 0.0775 | 0.1556 | 0.3168 | 0.0000 | 1.02 |
| 156 | 19.55 | 0.0852 | 0.1703 | 0.3438 | 0.0000 | 0.934 |
| 157 | 29.12 | 0.0730 | 0.1527 | 0.2939 | 0.0837 | 0.673 |
| 158 | 29.12 | 0.0723 | 0.1530 | 0.2953 | 0.0917 | 0.650 |
| 159 | 29.12 | 0.0913 | 0.1703 | 0.3175 | 0.1728 | 0.464 |
| 160 | 29.13 | 0.0825 | 0.1563 | 0.2927 | 0.2046 | 0.441 |
| 161 | 29.13 | 0.0741 | 0.1436 | 0.2708 | 0.2324 | 0.423 |
| 162 | 29.14 | 0.0739 | 0.1436 | 0.2712 | 0.2308 | 0.425 |
| 163 | 29.17 | 0.0747 | 0.1564 | 0.3009 | 0.0359 | 0.827 |
| 164 | 29.17 | 0.0719 | 0.1528 | 0.2950 | 0.0388 | 0.831 |
| 165 | 29.17 | 0.0770 | 0.1498 | 0.2826 | 0.1396 | 0.550 |
| 166 | 29.18 | 0.0771 | 0.1514 | 0.2863 | 0.1460 | 0.535 |
| 167 | 29.18 | 0.0718 | 0.1346 | 0.2511 | 0.3142 | 0.355 |
| 168 | 29.18 | 0.0742 | 0.1392 | 0.2598 | 0.3417 | 0.331 |
| 169 | 29.85 | 0.0616 | 0.1261 | 0.2388 | 0.0120 | 1.15 |
| 170 | 29.86 | 0.0588 | 0.1233 | 0.2350 | 0.0119 | 1.18 |
| 171 | 30.09 | 0.0680 | 0.1448 | 0.2765 | 0.0417 | 0.853 |
| 172 | 30.09 | 0.0688 | 0.1486 | 0.2847 | 0.0408 | 0.840 |
| 173 | 30.24 | 0.0418 | 0.0963 | 0.1867 | 0.0000 | 1.65 |
| 174 | 30.24 | 0.0422 | 0.0978 | 0.1898 | 0.0000 | 1.63 |
| 175 | 31.63 | 0.0846 | 0.1546 | 0.2770 | 0.0163 | 0.931 |
| 176 | 31.64 | 0.0723 | 0.1337 | 0.2403 | 0.0198 | 1.04 |
| 177 | 31.67 | 0.0458 | 0.1031 | 0.1950 | 0.0156 | 1.34 |
| 178 | 31.68 | 0.0646 | 0.1321 | 0.2441 | 0.0232 | 1.03 |
| 179 | 31.68 | 0.0923 | 0.1657 | 0.2951 | 0.0220 | 0.848 |
| 180 | 31.68 | 0.0894 | 0.1618 | 0.2888 | 0.0262 | 0.847 |
| 181 | 32.02 | 0.1115 | 0.1978 | 0.3506 | 0.0154 | 0.746 |
| 182 | 32.05 | 0.0921 | 0.1750 | 0.3159 | 0.0076 | 0.872 |
| 183 | 32.39 | 0.0631 | 0.1333 | 0.2466 | 0.0158 | 1.07 |
| 184 | 32.41 | 0.0702 | 0.1521 | 0.2831 | 0.0175 | 0.939 |
| 185 | 32.83 | 0.0950 | 0.1781 | 0.3188 | 0.0320 | 0.758 |
| 186 | 32.84 | 0.0948 | 0.1769 | 0.3163 | 0.0269 | 0.781 |
| 187 | 33.42 | 0.0554 | 0.0867 | 0.1471 | 0.0101 | 1.64 |
| 188 | 34.27 | 0.3804 | 0.6096 | 1.0377 | 0.0000 | 0.261 |
| 189 | 47.40 | 0.0001 | 0.0001 | 0.0001 | the rule fails | none |
| 190 | 47.40 | 0.0001 | 0.0001 | 0.0001 | the rule fails | none |
| 191 | 47.50 | 0.0000 | 0.0000 | 0.0000 | the rule fails | none |
| 192 | 47.50 | 0.0000 | 0.0000 | 0.0000 | the rule fails | none |

Over the whole mesh at 300 K, with the branches numbered by frequency and the means weighted by heat capacity:

| Branch | Mean THz | Heat capacity (kJ/(m³ K)) | Mean speed (km/s) | Mean width (THz) | Particle conductivity (mW/(m K)) |
| --- | --- | --- | --- | --- | --- |
| 1 | 0.29 | 10.0 | 0.113 | 0.1485 | 0.1 |
| 2 | 0.31 | 10.0 | 0.150 | 0.1518 | 0.5 |
| 3 | 0.33 | 10.2 | 0.115 | 0.1608 | 1.2 |
| 4 | 0.35 | 10.3 | 0.086 | 0.1847 | 0.0 |
| 5 | 0.38 | 10.3 | 0.109 | 0.2038 | 0.0 |
| 6 | 0.43 | 10.3 | 0.216 | 0.1880 | 0.5 |
| 7 | 0.65 | 10.3 | 0.299 | 0.5758 | 1.3 |
| 8 | 0.67 | 10.3 | 0.172 | 0.5681 | 0.4 |
| 9 | 0.72 | 10.3 | 0.268 | 0.3963 | 0.7 |
| 10 | 0.73 | 10.3 | 0.169 | 0.4477 | 0.2 |
| 11 | 0.75 | 10.3 | 0.130 | 0.4400 | 0.2 |
| 12 | 0.76 | 10.3 | 0.137 | 0.3559 | 0.1 |
| 13 | 0.78 | 10.3 | 0.118 | 0.2104 | 0.1 |
| 14 | 0.79 | 10.3 | 0.065 | 0.1350 | 0.0 |
| 15 | 0.84 | 10.3 | 0.252 | 0.4361 | 0.2 |
| 16 | 0.86 | 10.3 | 0.253 | 0.3521 | 0.4 |
| 17 | 0.92 | 10.3 | 0.161 | 0.2037 | 0.2 |
| 18 | 0.96 | 10.3 | 0.245 | 0.3672 | 0.5 |
| 19 | 1.01 | 10.3 | 0.285 | 0.9923 | 0.5 |
| 20 | 1.04 | 10.3 | 0.361 | overdamped | 1.3 |
| 21 | 1.08 | 10.3 | 0.155 | overdamped | 0.1 |
| 22 | 1.10 | 10.3 | 0.224 | 0.8758 | 0.3 |
| 23 | 1.12 | 10.3 | 0.181 | 0.7119 | 0.4 |
| 24 | 1.13 | 10.3 | 0.201 | 0.4599 | 0.6 |
| 25 | 1.46 | 10.3 | 1.625 | 0.6042 | 14.7 |
| 26 | 1.49 | 10.3 | 1.917 | 0.2569 | 24.7 |
| 27 | 1.64 | 10.2 | 1.747 | 0.2987 | 26.7 |
| 28 | 1.67 | 10.2 | 1.499 | 0.1660 | 21.1 |
| 29 | 2.04 | 10.2 | 1.604 | 0.0980 | 42.2 |
| 30 | 2.06 | 10.2 | 1.548 | 0.0865 | 40.3 |
| 31 | 2.19 | 10.2 | 2.330 | 0.0916 | 85.6 |
| 32 | 2.21 | 10.2 | 2.504 | 0.0883 | 100.9 |
| 33 | 2.41 | 10.2 | 1.784 | 0.1082 | 24.2 |
| 34 | 2.42 | 10.2 | 1.672 | 0.1107 | 21.1 |
| 35 | 2.55 | 10.2 | 1.838 | 0.1058 | 44.8 |
| 36 | 2.56 | 10.2 | 1.822 | 0.1000 | 44.9 |
| 37 | 2.75 | 10.1 | 1.914 | 0.0810 | 38.6 |
| 38 | 2.76 | 10.1 | 1.854 | 0.0808 | 39.5 |
| 39 | 2.82 | 10.1 | 1.427 | 0.0684 | 23.4 |
| 40 | 2.83 | 10.1 | 1.427 | 0.0731 | 20.8 |
| 41 | 2.99 | 10.1 | 1.370 | 0.0880 | 16.6 |
| 42 | 3.00 | 10.1 | 1.379 | 0.0855 | 18.3 |
| 43 | 3.06 | 10.1 | 1.209 | 0.0733 | 15.8 |
| 44 | 3.07 | 10.1 | 1.214 | 0.0714 | 16.1 |
| 45 | 3.18 | 10.1 | 1.115 | 0.0680 | 13.8 |
| 46 | 3.18 | 10.1 | 1.109 | 0.0698 | 13.2 |
| 47 | 3.28 | 10.1 | 1.142 | 0.0862 | 12.2 |
| 48 | 3.29 | 10.1 | 1.217 | 0.0936 | 12.3 |
| 49 | 3.45 | 10.1 | 0.968 | 0.0880 | 11.3 |
| 50 | 3.45 | 10.1 | 0.831 | 0.0803 | 10.6 |
| 51 | 3.49 | 10.0 | 0.319 | 0.0767 | 1.4 |
| 52 | 3.49 | 10.0 | 0.305 | 0.0772 | 1.2 |
| 53 | 3.57 | 10.0 | 0.472 | 0.0806 | 3.8 |
| 54 | 3.57 | 10.0 | 0.467 | 0.0806 | 3.8 |
| 55 | 3.59 | 10.0 | 0.509 | 0.0835 | 3.8 |
| 56 | 3.60 | 10.0 | 0.511 | 0.0829 | 3.8 |
| 57 | 3.70 | 10.0 | 0.200 | 0.0809 | 0.4 |
| 58 | 3.70 | 10.0 | 0.212 | 0.0812 | 0.5 |
| 59 | 3.73 | 10.0 | 0.499 | 0.0850 | 3.1 |
| 60 | 3.74 | 10.0 | 0.488 | 0.0858 | 3.1 |
| 61 | 3.83 | 10.0 | 0.923 | 0.0878 | 8.1 |
| 62 | 3.84 | 10.0 | 0.933 | 0.0878 | 8.5 |
| 63 | 3.88 | 10.0 | 1.013 | 0.0782 | 13.0 |
| 64 | 3.89 | 10.0 | 1.024 | 0.0774 | 13.8 |
| 65 | 4.00 | 10.0 | 0.904 | 0.0906 | 7.2 |
| 66 | 4.01 | 10.0 | 0.887 | 0.0913 | 6.7 |
| 67 | 4.04 | 10.0 | 0.549 | 0.0852 | 2.5 |
| 68 | 4.05 | 10.0 | 0.606 | 0.0881 | 2.9 |
| 69 | 4.22 | 9.9 | 1.119 | 0.0885 | 9.2 |
| 70 | 4.24 | 9.9 | 1.487 | 0.0969 | 15.4 |
| 71 | 4.30 | 9.9 | 1.598 | 0.1075 | 15.9 |
| 72 | 4.31 | 9.9 | 1.395 | 0.1029 | 12.6 |
| 73 | 4.56 | 9.9 | 2.146 | 0.1239 | 28.1 |
| 74 | 4.57 | 9.9 | 2.115 | 0.1239 | 27.4 |
| 75 | 4.62 | 9.9 | 1.375 | 0.1492 | 11.4 |
| 76 | 4.63 | 9.9 | 1.356 | 0.1495 | 11.2 |
| 77 | 5.04 | 9.8 | 2.144 | 0.1417 | 26.4 |
| 78 | 5.05 | 9.8 | 2.120 | 0.1432 | 26.4 |
| 79 | 5.42 | 9.7 | 1.997 | 0.1492 | 22.5 |
| 80 | 5.43 | 9.7 | 1.992 | 0.1545 | 22.2 |
| 81 | 5.84 | 9.6 | 2.006 | 0.2437 | 12.7 |
| 82 | 5.84 | 9.6 | 1.989 | 0.2448 | 12.5 |
| 83 | 6.05 | 9.5 | 1.152 | 0.3403 | 5.4 |
| 84 | 6.06 | 9.5 | 1.152 | 0.3401 | 5.4 |
| 85 | 6.38 | 9.5 | 1.879 | 0.2801 | 12.6 |
| 86 | 6.39 | 9.5 | 1.895 | 0.2799 | 12.6 |
| 87 | 6.59 | 9.4 | 1.875 | 0.3047 | 8.1 |
| 88 | 6.60 | 9.4 | 1.851 | 0.3032 | 8.0 |
| 89 | 6.98 | 9.3 | 1.802 | 0.3359 | 7.8 |
| 90 | 6.99 | 9.3 | 1.769 | 0.3347 | 7.4 |
| 91 | 7.17 | 9.3 | 1.652 | 0.4699 | 3.7 |
| 92 | 7.17 | 9.2 | 1.704 | 0.4736 | 3.8 |
| 93 | 8.69 | 8.8 | 0.715 | 0.1785 | 1.9 |
| 94 | 8.71 | 8.8 | 0.734 | 0.1777 | 2.0 |
| 95 | 8.83 | 8.8 | 1.046 | 0.1697 | 3.9 |
| 96 | 8.85 | 8.7 | 1.078 | 0.1689 | 4.1 |
| 97 | 9.08 | 8.7 | 0.986 | 0.1608 | 3.4 |
| 98 | 9.09 | 8.7 | 0.992 | 0.1614 | 3.4 |
| 99 | 9.17 | 8.6 | 1.060 | 0.1584 | 4.6 |
| 100 | 9.18 | 8.6 | 1.073 | 0.1571 | 4.8 |
| 101 | 9.48 | 8.5 | 0.463 | 0.1385 | 1.0 |
| 102 | 9.49 | 8.5 | 0.467 | 0.1398 | 1.0 |
| 103 | 9.60 | 8.5 | 0.699 | 0.1329 | 2.4 |
| 104 | 9.61 | 8.5 | 0.695 | 0.1328 | 2.4 |
| 105 | 9.86 | 8.4 | 0.581 | 0.1385 | 1.6 |
| 106 | 9.87 | 8.4 | 0.591 | 0.1406 | 1.7 |
| 107 | 9.94 | 8.4 | 0.737 | 0.1410 | 2.2 |
| 108 | 9.95 | 8.4 | 0.732 | 0.1372 | 2.3 |
| 109 | 10.12 | 8.3 | 0.450 | 0.1669 | 0.8 |
| 110 | 10.13 | 8.3 | 0.542 | 0.1642 | 1.3 |
| 111 | 10.25 | 8.3 | 0.471 | 0.1955 | 1.1 |
| 112 | 10.26 | 8.3 | 0.407 | 0.2072 | 0.6 |
| 113 | 10.36 | 8.2 | 0.440 | 0.1808 | 0.9 |
| 114 | 10.36 | 8.2 | 0.399 | 0.1955 | 0.5 |
| 115 | 10.43 | 8.2 | 0.512 | 0.1801 | 0.9 |
| 116 | 10.44 | 8.2 | 0.543 | 0.1796 | 1.1 |
| 117 | 10.73 | 8.1 | 0.861 | 0.1204 | 7.8 |
| 118 | 10.77 | 8.1 | 0.807 | 0.1334 | 3.0 |
| 119 | 10.85 | 8.1 | 0.929 | 0.1367 | 6.0 |
| 120 | 10.92 | 8.0 | 0.971 | 0.1283 | 8.7 |
| 121 | 11.17 | 8.0 | 1.254 | 0.1626 | 5.3 |
| 122 | 11.18 | 8.0 | 1.200 | 0.1607 | 5.0 |
| 123 | 11.36 | 7.9 | 1.163 | 0.1324 | 6.0 |
| 124 | 11.37 | 7.9 | 1.292 | 0.1347 | 7.0 |
| 125 | 11.71 | 7.8 | 1.161 | 0.1256 | 5.6 |
| 126 | 11.78 | 7.7 | 1.270 | 0.1314 | 7.2 |
| 127 | 11.91 | 7.7 | 0.913 | 0.1342 | 3.5 |
| 128 | 11.92 | 7.7 | 0.937 | 0.1347 | 3.6 |
| 129 | 13.11 | 7.2 | 1.963 | 0.2897 | 7.8 |
| 130 | 13.12 | 7.2 | 1.989 | 0.2924 | 7.8 |
| 131 | 13.53 | 7.1 | 0.894 | 0.3670 | 1.4 |
| 132 | 13.55 | 7.1 | 0.890 | 0.3659 | 1.5 |
| 133 | 15.94 | 6.2 | 0.516 | 0.2487 | 0.5 |
| 134 | 16.01 | 6.1 | 0.470 | 0.2412 | 0.5 |
| 135 | 16.13 | 6.1 | 0.881 | 0.2147 | 2.6 |
| 136 | 16.27 | 6.0 | 1.203 | 0.1976 | 4.6 |
| 137 | 17.04 | 5.7 | 1.625 | 0.1930 | 4.8 |
| 138 | 17.07 | 5.7 | 1.655 | 0.1902 | 5.0 |
| 139 | 17.64 | 5.5 | 1.377 | 0.1961 | 4.2 |
| 140 | 17.67 | 5.5 | 1.391 | 0.1904 | 4.2 |
| 141 | 18.04 | 5.4 | 0.366 | 0.2054 | 0.4 |
| 142 | 18.06 | 5.4 | 0.366 | 0.2072 | 0.4 |
| 143 | 18.10 | 5.4 | 0.384 | 0.2024 | 0.2 |
| 144 | 18.12 | 5.3 | 0.403 | 0.2008 | 0.3 |
| 145 | 18.23 | 5.3 | 0.238 | 0.1587 | 0.1 |
| 146 | 18.24 | 5.3 | 0.175 | 0.1484 | 0.1 |
| 147 | 18.26 | 5.3 | 0.246 | 0.1522 | 0.2 |
| 148 | 18.27 | 5.3 | 0.239 | 0.1449 | 0.1 |
| 149 | 18.31 | 5.3 | 0.365 | 0.1653 | 0.3 |
| 150 | 18.32 | 5.3 | 0.359 | 0.1661 | 0.3 |
| 151 | 18.35 | 5.3 | 0.482 | 0.1677 | 0.5 |
| 152 | 18.37 | 5.3 | 0.338 | 0.1651 | 0.3 |
| 153 | 18.52 | 5.2 | 0.817 | 0.2053 | 1.2 |
| 154 | 18.56 | 5.2 | 0.864 | 0.2060 | 1.3 |
| 155 | 18.84 | 5.1 | 1.167 | 0.2203 | 2.2 |
| 156 | 18.89 | 5.1 | 1.281 | 0.2092 | 2.4 |
| 157 | 29.13 | 2.2 | 0.083 | 0.3652 | 0.0 |
| 158 | 29.13 | 2.2 | 0.072 | 0.4020 | 0.0 |
| 159 | 29.14 | 2.2 | 0.057 | 0.4243 | 0.0 |
| 160 | 29.15 | 2.2 | 0.054 | 0.3547 | 0.0 |
| 161 | 29.18 | 2.2 | 0.095 | 0.3693 | 0.0 |
| 162 | 29.19 | 2.1 | 0.082 | 0.4115 | 0.0 |
| 163 | 29.19 | 2.1 | 0.070 | 0.4061 | 0.0 |
| 164 | 29.20 | 2.1 | 0.079 | 0.3632 | 0.0 |
| 165 | 29.54 | 2.1 | 0.769 | 0.1635 | 0.5 |
| 166 | 29.55 | 2.1 | 0.763 | 0.1632 | 0.5 |
| 167 | 29.79 | 2.0 | 0.513 | 0.1561 | 0.2 |
| 168 | 29.79 | 2.0 | 0.517 | 0.1531 | 0.2 |
| 169 | 30.09 | 2.0 | 0.464 | 0.1598 | 1.0 |
| 170 | 30.09 | 2.0 | 0.203 | 0.1623 | 0.0 |
| 171 | 30.14 | 2.0 | 0.227 | 0.1614 | 0.1 |
| 172 | 30.16 | 2.0 | 0.158 | 0.1493 | 0.0 |
| 173 | 31.16 | 1.8 | 1.887 | 0.1292 | 4.7 |
| 174 | 31.36 | 1.7 | 2.167 | 0.1407 | 9.1 |
| 175 | 31.70 | 1.7 | 0.499 | 0.1819 | 0.2 |
| 176 | 31.72 | 1.7 | 0.432 | 0.1885 | 0.1 |
| 177 | 31.83 | 1.7 | 0.431 | 0.1989 | 0.1 |
| 178 | 31.84 | 1.7 | 0.424 | 0.2087 | 0.1 |
| 179 | 31.88 | 1.7 | 0.428 | 0.1775 | 0.2 |
| 180 | 31.89 | 1.7 | 0.450 | 0.1852 | 0.2 |
| 181 | 32.08 | 1.6 | 0.695 | 0.1668 | 0.4 |
| 182 | 32.10 | 1.6 | 0.710 | 0.1686 | 0.4 |
| 183 | 32.34 | 1.6 | 0.749 | 0.1399 | 0.4 |
| 184 | 32.35 | 1.6 | 0.746 | 0.1412 | 0.4 |
| 185 | 32.86 | 1.5 | 0.588 | 0.1811 | 0.2 |
| 186 | 32.89 | 1.5 | 0.714 | 0.1845 | 0.3 |
| 187 | 33.17 | 1.5 | 1.168 | 0.1577 | 1.0 |
| 188 | 33.35 | 1.4 | 1.491 | 0.1734 | 1.4 |
| 189 | 47.40 | 0.3 | 0.026 | the rule fails | 0.0 |
| 190 | 47.40 | 0.3 | 0.029 | the rule fails | 0.0 |
| 191 | 47.43 | 0.3 | 0.102 | the rule fails | 0.0 |
| 192 | 47.43 | 0.3 | 0.112 | the rule fails | 0.0 |

The heat capacity comes to 1.44 MJ/(m³ K), and the last column to 1.38 W/(m K). The mean mode moves at 0.95 km/s. Weighted by the particle conductivity, the median speed is 2.93 km/s, the median lifetime 1.7 ps and the median mean free path 4.5 nm.

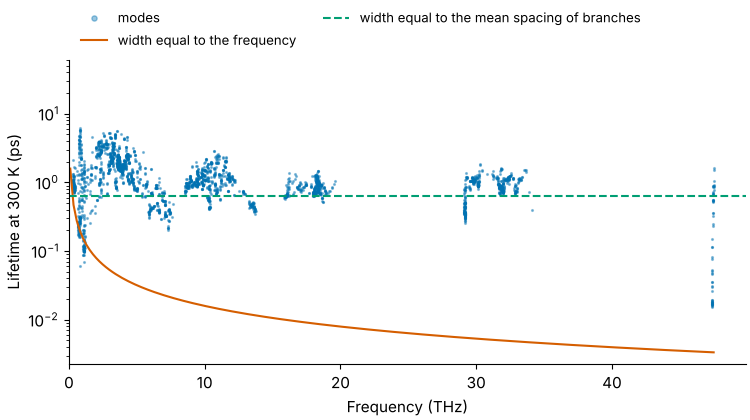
The lifetimes at 300 K of 2,500 modes of S6, picked at random from the mesh's distinct wave vectors. Modes below the dashed line overlap their neighbours, as do some above it where branches crowd. Below the solid line a mode would hardly oscillate, and 55 of those drawn lie there. The short lifetimes in flat branches from 47.4 THz up are probably artefacts of the rule for isotopes, which fails there.

#### The conductivity

Conductivities are in W/(m K). x, y and z are the Cartesian axes in which the conventional cell's unit vectors are a = (1.000, 0.000, 0.000), b = (0.000, 1.000, 0.000), c = (−0.108, −0.062, 0.992).

| T (K) | xx | yy | zz | yz | xz | xy | Mean as particles | Mean between branches | Mean in total | Width ÷ frequency, capped at 100%, mean by heat capacity |
| --- | --- | --- | --- | --- | --- | --- | --- | --- | --- | --- |
| 50 | 7.983 | 7.343 | 0.128 | −0.010 | 0.000 | −0.017 | 4.847 | 0.304 | 5.152 | 4.8% |
| 100 | 5.696 | 5.273 | 0.138 | −0.005 | 0.001 | −0.008 | 3.349 | 0.353 | 3.702 | 6.5% |
| 150 | 4.320 | 4.002 | 0.154 | −0.004 | 0.001 | −0.005 | 2.465 | 0.360 | 2.826 | 8.0% |
| 200 | 3.511 | 3.262 | 0.170 | −0.003 | 0.001 | −0.004 | 1.946 | 0.369 | 2.315 | 9.4% |
| 300 | 2.625 | 2.459 | 0.199 | −0.002 | 0.000 | −0.003 | 1.375 | 0.385 | 1.761 | 11.3% |
| 400 | 2.152 | 2.033 | 0.224 | −0.002 | 0.000 | −0.002 | 1.069 | 0.400 | 1.470 | 12.4% |
| 500 | 1.857 | 1.766 | 0.245 | −0.002 | 0.000 | −0.002 | 0.876 | 0.413 | 1.289 | 13.5% |
| 600 | 1.653 | 1.582 | 0.264 | −0.002 | 0.000 | −0.002 | 0.742 | 0.424 | 1.166 | 14.4% |
| 750 | 1.444 | 1.391 | 0.289 | −0.002 | 0.000 | −0.002 | 0.604 | 0.438 | 1.041 | 15.4% |
| 900 | 1.300 | 1.260 | 0.313 | −0.002 | 0.000 | −0.002 | 0.508 | 0.449 | 0.957 | 16.3% |

At 300 K the principal values are 0.199, 2.46 and 2.62, and the terms between branches give 22% of the mean. From 300 to 600 K the mean goes as T to the power −0.59, where particles with a classical heat capacity would give −1. The value at 50 K hangs on few modes, and is the least sure.

With the heat capacity C, the mean conductivity gives the diffusivity κ/C, which sets how fast a change of temperature spreads, and the effusivity √(κC), which sets how much heat a surface takes up.

| T (K) | κ (W/(m K)) | C (MJ/(m³ K)) | Diffusivity (mm²/s) | Effusivity (W √s/(m² K)) |
| --- | --- | --- | --- | --- |
| 100 | 3.70 | 0.837 | 4.42 | 1760 |
| 300 | 1.76 | 1.44 | 1.22 | 1590 |
| 600 | 1.17 | 1.76 | 0.664 | 1430 |

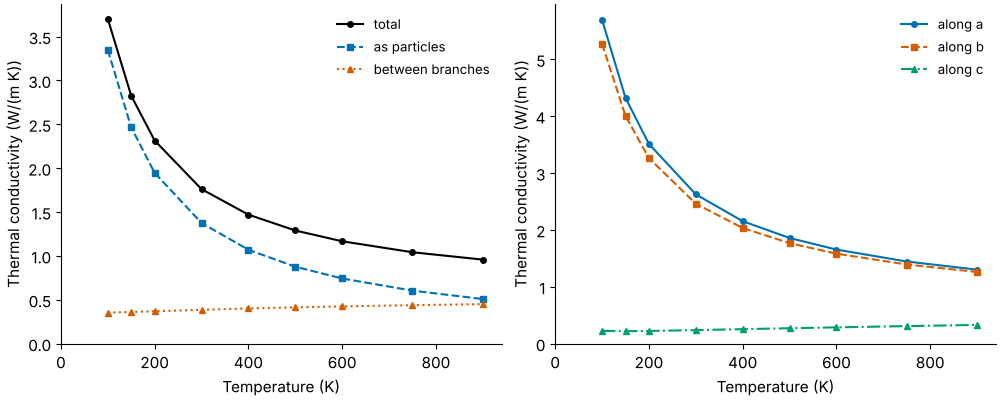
The lattice's thermal conductivity of S6, from the first run (on a mesh, with Lorentzian lines), as the mean over directions with its two parts (left), and in total along the conventional cell's axes (right).

#### Which phonons carry it

| Frequency (THz) | Particle conductivity at 300 K (mW/(m K)) |
| --- | --- |
| 0.00 to 2.38 | 410.2 |
| 2.38 to 4.75 | 560.4 |
| 4.75 to 7.13 | 204.6 |
| 7.13 to 9.50 | 34.5 |
| 9.50 to 11.88 | 82.7 |
| 11.88 to 14.25 | 24.9 |
| 14.25 to 16.63 | 7.3 |
| 16.63 to 19.01 | 27.7 |
| 19.01 to 21.38 | 1.7 |
| 21.38 to 23.76 | 0.0 |
| 23.76 to 26.13 | 0.0 |
| 26.13 to 28.51 | 0.0 |
| 28.51 to 30.88 | 12.8 |
| 30.88 to 33.26 | 6.8 |
| 33.26 to 35.64 | 1.9 |
| 35.64 to 38.01 | 0.0 |
| 38.01 to 40.39 | 0.0 |
| 40.39 to 42.76 | 0.0 |
| 42.76 to 45.14 | 0.0 |
| 45.14 to 47.51 | 0.0 |

| Mean free path up to (nm) | Share of the particle conductivity |
| --- | --- |
| 0.48 | 0.7% |
| 0.96 | 4.0% |
| 1.9 | 15.9% |
| 3.9 | 41.2% |
| 7.7 | 70.1% |
| 15 | 96.5% |

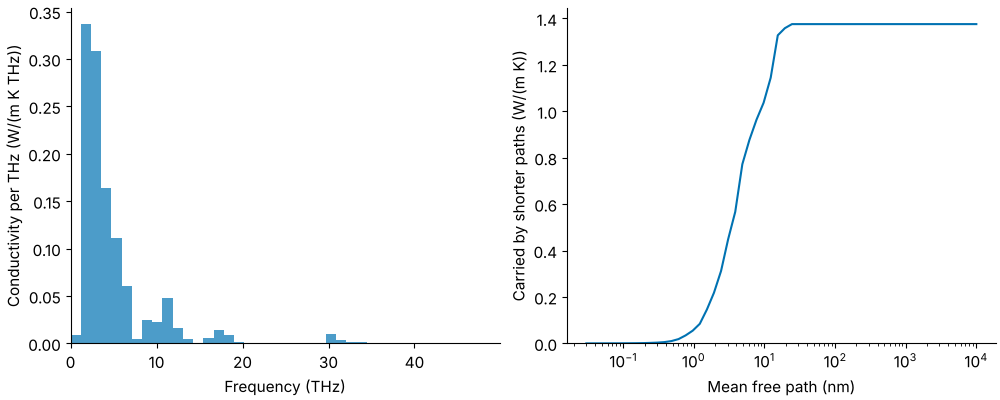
Which phonons of S6 carry the particle part of the conductivity at 300 K, by frequency (left) and accumulated over mean free path (right). Half of it comes from under 3.1 THz, and half from paths shorter than 4.5 nm.

Walls a distance L apart add a rate of about v/L to each mode. This is the mean conductivity with them, taking the terms between branches as unchanged, beside that of an isotopically pure crystal.

| T (K) | Large crystal | L = 10 nm | L = 30 nm | L = 100 nm | L = 1,000 nm | No isotopes |
| --- | --- | --- | --- | --- | --- | --- |
| 100 | 3.70 | 1.59 | 2.38 | 3.10 | 3.63 | 3.71 |
| 300 | 1.76 | 1.30 | 1.54 | 1.68 | 1.75 | 1.76 |
| 600 | 1.17 | 1.01 | 1.10 | 1.15 | 1.16 | 1.18 |

#### Convergence

At 300 K, as means over directions in W/(m K):

| Run | Wave vectors | Range of the constants (Å) | As particles | Between branches | Total |
| --- | --- | --- | --- | --- | --- |
| Main | 96 | 5.97 | 1.375 | 0.385 | 1.761 |
| Coarser mesh | 24 | 5.97 | 1.280 | 0.478 | 1.758 |
| Coarser mesh and shorter range | 24 | 4.92 | 1.476 | 0.497 | 1.973 |

The runs' differences give an error bar on the mean at 300 K. Where the finer mesh gives more, what a mesh misses is taken to go as its spacing.

| Source | Arithmetic | Change (W/(m K)) |
| --- | --- | --- |
| Mesh, carried on to an endless one | (1.761 − 1.758)/(∛(96/24) − 1) | 0.005 |
| Range of the constants | 1.973 − 1.758 | 0.215 |

The root of the sum of their squares is 0.215 W/(m K).

A finite mesh misses the longest sound waves, and relaxation times treat collisions that keep the crystal momentum as if they resisted the flow. Both tend to make the value too low, and leaving out four-phonon scattering and defects makes it too high.

### The polymorph's values

At 300 K the mean is 1.76 ± 0.22 W/(m K). That bar is the mean's alone, and covers the mesh and the range of the third-order constants, but those constants weren't tested against DFT for S6. It doesn't cover the harmonic supercell's size, four-phonon scattering, the shift of frequencies with temperature or defects, which may matter more.

At 300 K S6 conducts 2.62, 2.46 and 0.237 W/(m K) along its conventional axes a, b and c. Half of its particle part comes from mean free paths under 4.5 nm, and grains of 30 nm would bring the mean down to 1.54 W/(m K).

The formula for the coherence counts beating within one layer, chain or molecular unit as flow, even where no force joins that unit to the next. So it can overstate the conductivity across weak bonds, and with it the mean, which the bar doesn't cover. The cell of S6 nearly repeats one of 32 atoms. In such a cell this method tends to give too low a conductivity and too high a share from coherence, which the bar doesn't cover. In S6 the modes' widths at 300 K average 11% of their frequencies, counting none as over 100%, and modes wider than their frequency hold 3.6% of the heat capacity. The theory takes the widths to be small, so the value is far rougher than its bar. With the force constants interpolated between the supercell's own wave vectors, S6 has imaginary modes down to 0.34i THz, which are left out of any sum that meets them. At q = (0, 0, 1/2) in the conventional cell's reciprocal axes, interpolation gives 0.34i THz, and a supercell that holds that wave vector gives 0.19 THz. So that mode is an artefact of the interpolation. False softness tends to overstate the atoms' thermal motion, and makes other values that hang on the lowest modes less sure. The potential has no spins, so magnetic order, its heat capacity and its coupling to the lattice are left out. In S6 51% of the rms force at 300 K isn't harmonic, so its values at that temperature and above are rough. For Xe in S6 44% of the rms force isn't harmonic at 100 K, so that element's motion is rough from there. No separate long-range electric term is added to the phonons, so the splitting of longitudinal from transverse optical modes is missing at Γ and rough near it. The values are for a perfect crystal, and assume that the phase survives at each temperature.

## Inelastic neutron scattering of polymorph S6

The phonons here are calculated in the learned interatomic potential that was used for the structure search.

A neutron that creates a phonon loses that phonon's energy, so the scattering at each momentum transfer Q maps the spectrum. For one mode of angular frequency ω and eigenvector e, the strength is |Σ b·exp(−Q·U·Q/2)·(Q·e)/√m|²·(n + 1)·ħ/(2ω). Σ runs over the primitive cell's N atoms, b is the natural element's coherent scattering length in pymatgen's table, U the atom's mean square displacement, m its mass and n the mode's occupation. The dynamical matrix is taken at Q with the atoms' positions in its phases, so e already holds the phase factor through which the atoms interfere. S(Q, E) is the sum of the strengths in an energy bin, averaged over the directions of Q, and divided by N and by the bin's width. Modes under 0.1 THz are left out.

### Polymorph S6

The phonons are the learned potential's, from a supercell of 1824 atoms. In each of 40 shells of Q, 0.25 1/Å thick, 100 vectors were drawn at random. The table gives S(Q, E) in thousandths of fm² per meV and atom, averaged over ranges of Q in 1/Å. Empty rows are skipped. Below the optical modes the scattering comes from few of the vectors, and is the least sure. Warming fills the low modes, but its thermal factor also weakens every one-phonon line, so the warm spectrum can lie under the cold one at high energies.

| Energy (meV) | 20 K, Q 0 to 2 | 20 K, Q 2 to 4 | 20 K, Q 4 to 6 | 20 K, Q 6 to 8 | 20 K, Q 8 to 10 | 300 K, Q 2 to 10 |
| --- | --- | --- | --- | --- | --- | --- |
| 0.0 to 2.6 | 11.0 | 53.1 | 118.3 | 185.1 | 222.1 | 209.9 |
| 2.6 to 5.2 | 7.2 | 50.0 | 121.5 | 183.7 | 255.7 | 202.2 |
| 5.2 to 7.8 | 2.1 | 17.7 | 61.8 | 85.5 | 122.3 | 157.6 |
| 7.8 to 10.3 | 7.1 | 31.0 | 127.6 | 225.6 | 241.2 | 175.3 |
| 10.3 to 12.9 | 4.8 | 38.6 | 96.9 | 153.8 | 246.6 | 160.2 |
| 12.9 to 15.5 | 11.2 | 83.7 | 213.4 | 325.3 | 423.8 | 205.2 |
| 15.5 to 18.1 | 6.7 | 41.1 | 111.6 | 189.1 | 246.4 | 151.1 |
| 18.1 to 20.7 | 1.9 | 15.8 | 48.7 | 85.0 | 112.7 | 62.3 |
| 20.7 to 23.3 | 0.7 | 6.0 | 18.2 | 28.6 | 40.5 | 21.3 |
| 23.3 to 25.9 | 1.1 | 11.4 | 30.7 | 50.0 | 72.7 | 33.6 |
| 25.9 to 28.4 | 1.1 | 8.6 | 26.1 | 40.4 | 55.5 | 25.0 |
| 28.4 to 31.0 | 1.3 | 6.5 | 20.8 | 32.8 | 50.9 | 20.4 |
| 31.0 to 33.6 | 0.1 | 0.4 | 1.4 | 2.5 | 2.8 | 1.3 |
| 33.6 to 36.2 | 0.6 | 3.9 | 13.9 | 19.8 | 29.0 | 11.0 |
| 36.2 to 38.8 | 1.1 | 7.6 | 21.8 | 33.4 | 48.3 | 18.2 |
| 38.8 to 41.4 | 1.7 | 12.6 | 34.4 | 53.9 | 87.9 | 30.2 |
| 41.4 to 44.0 | 2.0 | 11.9 | 30.5 | 55.0 | 83.2 | 28.2 |
| 44.0 to 46.6 | 1.5 | 7.6 | 19.4 | 36.5 | 53.8 | 17.9 |
| 46.6 to 49.1 | 1.5 | 6.4 | 15.1 | 23.5 | 36.7 | 12.4 |
| 49.1 to 51.7 | 0.6 | 2.9 | 6.5 | 11.8 | 15.9 | 5.5 |
| 51.7 to 54.3 | 0.1 | 0.7 | 1.6 | 2.4 | 5.3 | 1.5 |
| 54.3 to 56.9 | 0.3 | 2.0 | 5.9 | 9.6 | 15.3 | 5.1 |
| 56.9 to 59.5 | 0.0 | 0.0 | 0.0 | 0.0 | 0.1 | 0.0 |
| 64.7 to 67.2 | 0.4 | 2.4 | 5.7 | 10.3 | 17.5 | 5.1 |
| 67.2 to 69.8 | 0.1 | 0.7 | 1.6 | 3.1 | 4.7 | 1.5 |
| 69.8 to 72.4 | 0.1 | 1.1 | 2.6 | 5.0 | 7.2 | 2.4 |
| 72.4 to 75.0 | 0.4 | 2.4 | 5.6 | 11.5 | 13.7 | 5.0 |
| 75.0 to 77.6 | 0.8 | 6.2 | 12.7 | 25.6 | 36.9 | 12.1 |
| 77.6 to 80.2 | 0.1 | 0.7 | 1.5 | 2.8 | 3.5 | 1.2 |
| 80.2 to 82.8 | 0.0 | 0.1 | 0.1 | 0.4 | 0.6 | 0.2 |
| 119.0 to 121.6 | 0.3 | 5.9 | 12.4 | 24.8 | 34.8 | 11.6 |
| 121.6 to 124.1 | 0.3 | 2.2 | 5.2 | 9.9 | 14.0 | 4.5 |
| 124.1 to 126.7 | 0.3 | 2.5 | 5.8 | 12.2 | 15.5 | 5.0 |
| 126.7 to 129.3 | 0.0 | 0.2 | 0.6 | 0.8 | 1.8 | 0.5 |
| 129.3 to 131.9 | 0.8 | 3.3 | 7.4 | 13.8 | 20.2 | 6.7 |
| 131.9 to 134.5 | 0.9 | 3.2 | 7.1 | 14.3 | 19.5 | 6.4 |
| 134.5 to 137.1 | 0.4 | 1.8 | 3.6 | 8.0 | 11.1 | 3.3 |
| 137.1 to 139.7 | 0.1 | 0.6 | 1.3 | 2.7 | 3.5 | 1.1 |
| 139.7 to 142.2 | 0.0 | 0.1 | 0.1 | 0.5 | 0.5 | 0.2 |
| 194.0 to 196.6 | 0.2 | 2.5 | 3.3 | 4.8 | 8.8 | 1.1 |

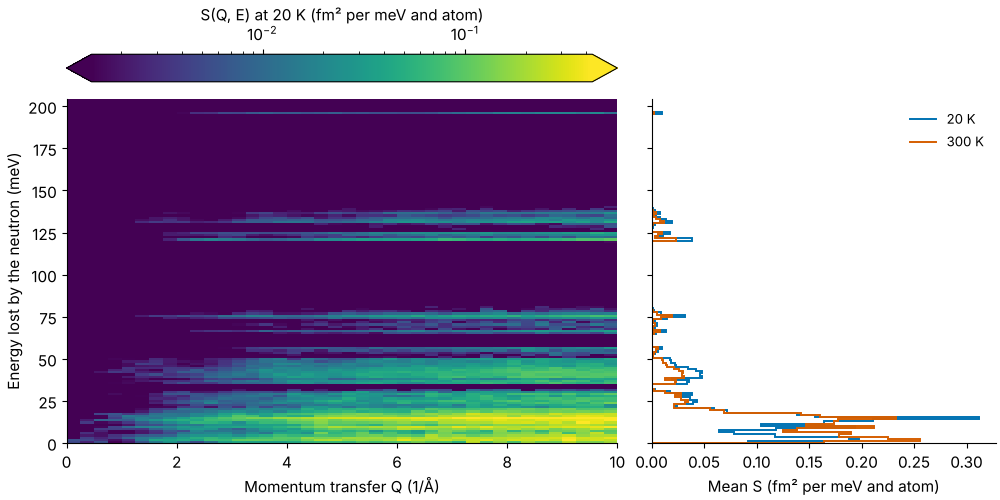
The coherent one-phonon scattering by a powder of S6 at 20 K (left, on a logarithmic scale), and its mean over Q from 2 to 10 1/Å at two temperatures (right). The speckle comes from sampling 100 vectors in each shell of Q.

These are the peaks of the mean spectrum at 20 K. A peak is a bin, 1.29 meV wide, that stands over three combined standard errors above the dip between it and any higher one. The search starts after the first bin that lies wholly above 0.1 THz, and at most the ten highest are listed.

| Energy (meV) | THz | S (fm² per meV and atom) | Standard error of S over ten batches of directions |
| --- | --- | --- | --- |
| 9.7 | 2.35 | 0.1941 | ±0.0082 |
| 14.9 | 3.60 | 0.3123 | ±0.0070 |
| 25.2 | 6.10 | 0.0430 | ±0.0021 |
| 29.1 | 7.04 | 0.0384 | ±0.0015 |
| 36.9 | 8.91 | 0.0358 | ±0.0014 |
| 42.0 | 10.16 | 0.0483 | ±0.0008 |
| 75.6 | 18.29 | 0.0319 | ±0.0007 |
| 120.9 | 29.24 | 0.0388 | ±0.0011 |
| 124.8 | 30.17 | 0.0177 | ±0.0005 |
| 131.3 | 31.74 | 0.0195 | ±0.0005 |

### Limits

As a test, six supercells were drawn from the harmonic phonons' own distribution of displacements, with zero-point motion. This is the rms force that the harmonic constants miss in them, as a share of the whole, at the first of 100, 300 and 600 K where it passes 40%. The test's supercell is smaller than the phonons', and has harmonic constants of its own. A large share need not shift an element's mean frequency much.

| T (K) | All atoms of S6 | O | Al | As | Xe |
| --- | --- | --- | --- | --- | --- |
| 100 | 30% | 34% | 20% | 18% | 44% |
| 300 | 51% | 59% | 23% | 22% | 70% |

The bars cover the sampling alone. Incoherent scattering, absorption, scattering by several phonons and the modes' widths are left out, as is which Q and E an instrument can reach. With the force constants interpolated between the supercell's own wave vectors, S6 has imaginary modes down to 0.34i THz, which are left out of any sum that meets them. At q = (0, 0, 1/2) in the conventional cell's reciprocal axes, interpolation gives 0.34i THz, and a supercell that holds that wave vector gives 0.19 THz. So that mode is an artefact of the interpolation. False softness tends to overstate the atoms' thermal motion, and makes other values that hang on the lowest modes less sure. In S6 51% of the rms force at 300 K isn't harmonic, so its values at that temperature and above are rough. For Xe in S6 44% of the rms force isn't harmonic at 100 K, so that element's motion is rough from there. No separate long-range electric term is added to the phonons, so the splitting of longitudinal from transverse optical modes is missing at Γ and rough near it. The potential has no spins, and magnetic scattering is left out.

## Local structure and the atoms' vibrations of polymorph S6

The phonons here are calculated in the learned interatomic potential that was used for the structure search.

Total scattering and X-ray absorption fine structure see distances between atoms, blurred by vibration. Neighbours tend to move together, so the blur is less than their separate motions would give. For two atoms joined by the unit vector d, the mean square relative displacement is σ² = d·U₁·d + d·U₂·d − 2⟨(d·u₁)(d·u₂)⟩, where U is an atom's own mean square displacement and the last term is summed over all the phonons with their phases.

### Polymorph S6

The phonons are the learned potential's, from a supercell of 1824 atoms and a mesh of 14×14×2 wave vectors. Distances are those of its static structure, with no thermal expansion.

#### Near contacts

Each row is a set of contacts that symmetry makes equal, in the first shell of its two elements. Two elements are listed if their shortest distance is within 1.25 times the larger of their nearest-neighbour distances. A shell ends at the widest gap in their distances that begins within 1.35 times the shortest. σ² is in Å². The last column is the share of the two atoms' separate motion at 300 K that their moving together removes.

| Pair | Length (Å) | In the primitive cell | σ² at 20 K | σ² at 100 K | σ² at 200 K | σ² at 300 K | σ² at 450 K | σ² at 600 K | Correlation |
| --- | --- | --- | --- | --- | --- | --- | --- | --- | --- |
| O–O | 1.208 | 2 | 0.0013 | 0.0013 | 0.0013 | 0.0013 | 0.0014 | 0.0014 | 99% |
| Al–O | 1.731 | 2 | 0.0020 | 0.0020 | 0.0021 | 0.0023 | 0.0027 | 0.0031 | 92% |
| Al–O | 1.732 | 2 | 0.0020 | 0.0021 | 0.0021 | 0.0023 | 0.0027 | 0.0032 | 92% |
| Al–O | 1.739 | 4 | 0.0021 | 0.0021 | 0.0022 | 0.0024 | 0.0028 | 0.0032 | 86% |
| Al–O | 1.739 | 2 | 0.0021 | 0.0021 | 0.0022 | 0.0024 | 0.0028 | 0.0032 | 87% |
| Al–O | 1.739 | 4 | 0.0021 | 0.0021 | 0.0022 | 0.0024 | 0.0028 | 0.0032 | 86% |
| Al–O | 1.739 | 2 | 0.0021 | 0.0021 | 0.0022 | 0.0024 | 0.0028 | 0.0032 | 87% |
| As–O | 1.658 | 4 | 0.0014 | 0.0014 | 0.0014 | 0.0015 | 0.0016 | 0.0018 | 92% |
| As–O | 1.658 | 2 | 0.0014 | 0.0014 | 0.0014 | 0.0015 | 0.0016 | 0.0018 | 92% |
| As–O | 1.658 | 4 | 0.0014 | 0.0014 | 0.0014 | 0.0015 | 0.0016 | 0.0018 | 91% |
| As–O | 1.658 | 2 | 0.0014 | 0.0014 | 0.0014 | 0.0015 | 0.0016 | 0.0018 | 92% |
| As–O | 1.661 | 2 | 0.0013 | 0.0013 | 0.0014 | 0.0014 | 0.0016 | 0.0018 | 95% |
| As–O | 1.661 | 2 | 0.0013 | 0.0013 | 0.0014 | 0.0014 | 0.0016 | 0.0018 | 95% |
| Xe–O | 3.804 | 8 | 0.0102 | 0.0263 | 0.0493 | 0.0728 | 0.1085 | 0.1443 | 14% |
| Xe–O | 3.804 | 4 | 0.0102 | 0.0262 | 0.0492 | 0.0727 | 0.1083 | 0.1441 | 13% |
| Xe–O | 3.823 | 4 | 0.0146 | 0.0482 | 0.0932 | 0.1387 | 0.2073 | 0.2761 | 12% |
| Xe–O | 3.824 | 4 | 0.0147 | 0.0485 | 0.0937 | 0.1394 | 0.2084 | 0.2775 | 12% |
| Xe–O | 3.824 | 4 | 0.0146 | 0.0484 | 0.0936 | 0.1393 | 0.2082 | 0.2773 | 12% |
| Xe–O | 4.287 | 2 | 0.0117 | 0.0292 | 0.0557 | 0.0828 | 0.1236 | 0.1644 | 11% |
| Xe–O | 4.311 | 2 | 0.0144 | 0.0423 | 0.0820 | 0.1222 | 0.1826 | 0.2432 | 10% |
| Al–Xe | 4.523 | 6 | 0.0072 | 0.0222 | 0.0426 | 0.0633 | 0.0945 | 0.1258 | 13% |
| Al–Xe | 4.542 | 6 | 0.0117 | 0.0444 | 0.0871 | 0.1300 | 0.1946 | 0.2593 | 10% |
| As–Xe | 4.507 | 6 | 0.0065 | 0.0213 | 0.0416 | 0.0621 | 0.0930 | 0.1238 | 14% |
| As–Xe | 4.527 | 6 | 0.0109 | 0.0433 | 0.0856 | 0.1281 | 0.1920 | 0.2559 | 11% |
| Xe–Xe | 4.267 | 2 | 0.0118 | 0.0456 | 0.0903 | 0.1351 | 0.2025 | 0.2700 | 64% |
| Xe–Xe | 4.268 | 4 | 0.0119 | 0.0459 | 0.0908 | 0.1359 | 0.2037 | 0.2715 | 64% |

Where a shell is narrow, a measurement sees its thermal σ² and the static variance of its lengths added together. By kind, and split at any gap of over 0.2 Å, these are:

| Pair | Contacts in the primitive cell | Mean length (Å) | Static variance (Å²) | Thermal σ² at 20 K (Å²) | At 300 K | Range of lengths (Å) | Range of σ² at 300 K |
| --- | --- | --- | --- | --- | --- | --- | --- |
| O–O | 2 | 1.208 | 0.0000 | 0.0013 | 0.0013 | 1.208 to 1.208 | 0.0013 to 0.0013 |
| Al–O | 16 | 1.737 | 0.0000 | 0.0021 | 0.0024 | 1.731 to 1.739 | 0.0023 to 0.0024 |
| As–O | 16 | 1.659 | 0.0000 | 0.0014 | 0.0015 | 1.658 to 1.661 | 0.0014 to 0.0015 |
| Xe–O from 3.80 Å | 24 | 3.814 | 0.0001 | 0.0124 | 0.1060 | 3.804 to 3.824 | 0.0727 to 0.1394 |
| Xe–O from 4.29 Å | 4 | 4.299 | 0.0001 | 0.0130 | 0.1025 | 4.287 to 4.311 | 0.0828 to 0.1222 |
| Al–Xe | 12 | 4.532 | 0.0001 | 0.0095 | 0.0967 | 4.523 to 4.542 | 0.0633 to 0.1300 |
| As–Xe | 12 | 4.517 | 0.0001 | 0.0087 | 0.0951 | 4.507 to 4.527 | 0.0621 to 0.1281 |
| Xe–Xe | 6 | 4.268 | 0.0000 | 0.0119 | 0.1357 | 4.267 to 4.268 | 0.1351 to 0.1359 |

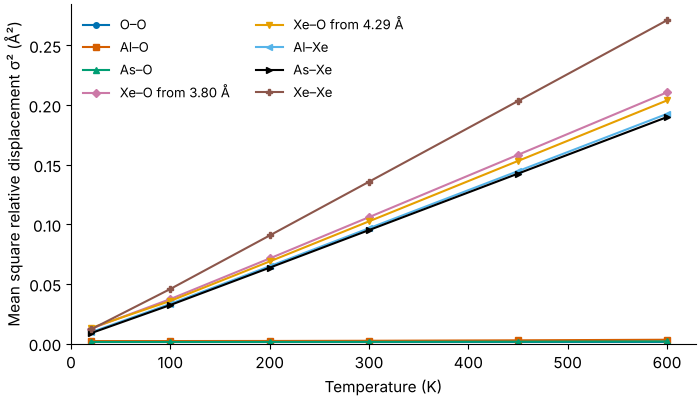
The mean σ² of each kind of near contact in S6. A stiff bond has a small value that rises slowly.

#### Pair distribution

Every pair within 13.5 Å adds a Gaussian of variance σ² at its distance. With ρᵢⱼ(r) the pairs of two elements per Å and per atom, each counted from both of its atoms, ρ the atoms per Å³ and w an element's weight, G(r) = Σ wᵢ·wⱼ·ρᵢⱼ(r)/(⟨w⟩²·r) − 4πr·ρ. Here ρ = 1/20.920. For X-rays w is taken as the atomic number, and for neutrons it is the natural element's scattering length in pymatgen's table. At 300 K, in 1/Å²:

| r (Å) | X-rays | neutrons |
| --- | --- | --- |
| 1.20 | −0.49 | 0.52 |
| 1.30 | −0.77 | −0.73 |
| 1.40 | −0.84 | −0.84 |
| 1.50 | −0.90 | −0.90 |
| 1.60 | 0.80 | 1.64 |
| 1.70 | 3.15 | 5.68 |
| 1.80 | −0.40 | 0.24 |
| 1.90 | −1.14 | −1.13 |
| 2.00 | −1.20 | −1.20 |
| 2.10 | −1.26 | −1.26 |
| 2.20 | −1.32 | −1.32 |
| 2.30 | −1.38 | −1.38 |
| 2.40 | −1.44 | −1.44 |
| 2.50 | −1.48 | −1.41 |
| 2.60 | −1.30 | −0.19 |
| 2.70 | −0.81 | 2.69 |
| 2.80 | −0.88 | 2.53 |
| 2.90 | −1.16 | 1.14 |
| 3.00 | −1.30 | 0.21 |
| 3.10 | −0.51 | 0.79 |
| 3.20 | 1.13 | 2.03 |
| 3.30 | −0.20 | 1.35 |
| 3.40 | 0.24 | 1.36 |
| 3.50 | −0.25 | 0.85 |
| 3.60 | −0.05 | 0.74 |
| 3.70 | 0.00 | 0.43 |
| 3.80 | −0.08 | 0.04 |
| 3.90 | −0.05 | −0.18 |
| 4.00 | 0.12 | −0.25 |
| 4.10 | 0.70 | 0.22 |
| 4.20 | 2.00 | 1.74 |
| 4.30 | 2.67 | 2.21 |
| 4.40 | 1.67 | 0.37 |
| 4.50 | 0.88 | −0.75 |
| 4.60 | 1.35 | −0.12 |
| 4.70 | 1.40 | 0.68 |
| 4.80 | 0.04 | 0.53 |
| 4.90 | −0.84 | −0.07 |
| 5.00 | −1.23 | −0.79 |
| 5.10 | −1.38 | −1.16 |
| 5.20 | −1.30 | −0.89 |
| 5.30 | −1.01 | −0.22 |
| 5.40 | 0.02 | 0.77 |
| 5.50 | 1.97 | 2.19 |
| 5.60 | 2.07 | 2.65 |
| 5.70 | 1.51 | 2.87 |
| 5.80 | 1.41 | 2.92 |
| 5.90 | 0.46 | 1.55 |
| 6.00 | −0.75 | −0.12 |
| 6.10 | −1.47 | −0.98 |
| 6.20 | −1.65 | −1.18 |
| 6.30 | −1.21 | −0.98 |
| 6.40 | −0.31 | −0.49 |
| 6.50 | −0.02 | −0.30 |
| 6.60 | −0.73 | −0.79 |
| 6.70 | −1.20 | −1.33 |
| 6.80 | −0.84 | −1.16 |
| 6.90 | 0.22 | 0.06 |
| 7.00 | 1.05 | 1.13 |
| 7.10 | 1.32 | 1.40 |
| 7.20 | 1.48 | 1.59 |
| 7.30 | 1.08 | 1.40 |
| 7.40 | 0.24 | 0.65 |
| 7.50 | −0.41 | −0.15 |
| 7.60 | −0.83 | −0.75 |
| 7.70 | −1.12 | −1.16 |
| 7.80 | −1.22 | −1.29 |
| 7.90 | −0.94 | −0.83 |
| 8.00 | −0.54 | −0.16 |

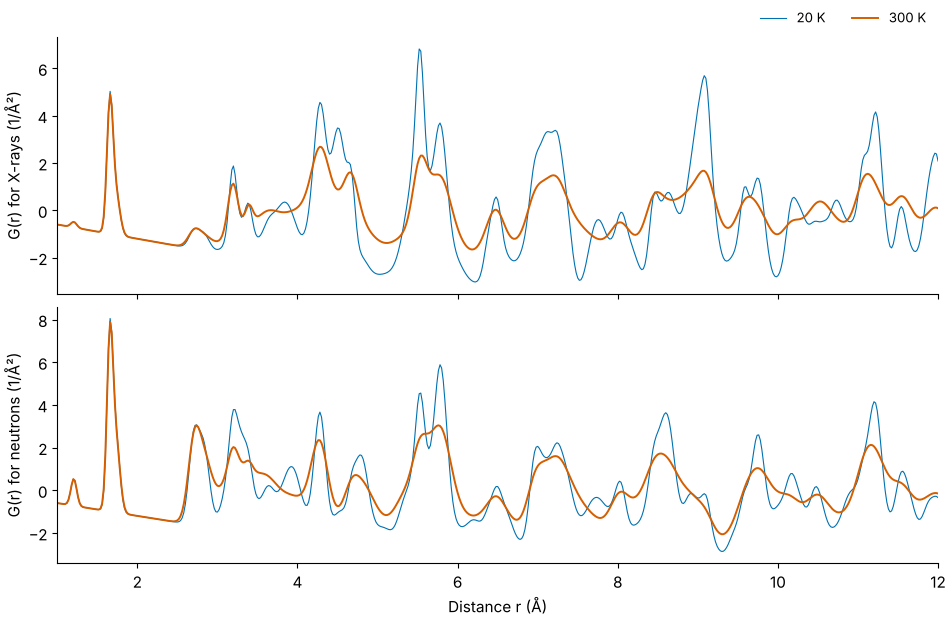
The reduced pair distribution function of S6 at 20 and 300 K, weighted for X-rays and for neutrons. The peaks' widths come from harmonic vibration alone, with no instrument's blur.

#### Kinetic energies and isotopes

An atom's kinetic energy K is half of its share of every mode's energy, and its mean force constant is its mass times its mean square angular frequency. K exceeds the classical 3kT/2 by an amount that, when hot, goes as the force constant over the mass, so among one element's sites the stiffest draws the heavy isotopes most. Modes too soft to count elsewhere are given their classical energy here. For a nominal isotope one unit heavier than the element's mean mass m, whether or not it has one, ln β = (K/kT − 3/2)/(m + 1), to first order in the mass. For the first site below at 300 K that is (59.859/25.852 − 1.5)/(16.00 + 1) = 47.97×10⁻³. Between two phases at equilibrium the difference of their 1000 ln β is the vibrational part of the fractionation, per thousand. In the heaviest elements the nucleus's size matters more.

| Element | Atoms | Nearest neighbour (Å) | K at 20 K (meV) | K at 300 K | K at 600 K | Force constant (N/m) | 1000 ln β at 300 K | At 600 K |
| --- | --- | --- | --- | --- | --- | --- | --- | --- |
| O | 2 | 1.661 | 43.733 | 59.859 | 90.301 | 353 | 47.97 | 14.50 |
| O | 2 | 1.208 | 32.815 | 57.584 | 90.639 | 402 | 42.79 | 14.89 |
| O | 4 | 1.658 | 47.229 | 61.029 | 90.745 | 361 | 50.63 | 15.01 |
| O | 2 | 1.658 | 47.254 | 61.045 | 90.755 | 361 | 50.67 | 15.02 |
| O | 2 | 1.661 | 43.717 | 59.847 | 90.293 | 353 | 47.94 | 14.49 |
| O | 2 | 1.208 | 32.820 | 57.586 | 90.641 | 402 | 42.80 | 14.89 |
| O | 4 | 1.658 | 47.224 | 61.002 | 90.723 | 361 | 50.57 | 14.98 |
| O | 2 | 1.658 | 47.251 | 61.018 | 90.734 | 361 | 50.61 | 14.99 |
| Al | 2 | 1.732 | 45.193 | 57.188 | 87.818 | 459 | 25.45 | 7.09 |
| Al | 2 | 1.731 | 45.185 | 57.178 | 87.812 | 459 | 25.44 | 7.09 |
| As | 2 | 1.658 | 33.194 | 51.774 | 84.974 | 934 | 6.62 | 1.89 |
| As | 2 | 1.658 | 33.182 | 51.760 | 84.965 | 933 | 6.61 | 1.89 |
| Xe | 1 | 4.267 | 3.200 | 38.822 | 77.578 | 5 | 0.01 | 0.00 |
| Xe | 2 | 3.823 | 3.340 | 38.833 | 77.583 | 6 | 0.02 | 0.00 |
| Xe | 1 | 3.804 | 3.555 | 38.850 | 77.592 | 7 | 0.02 | 0.01 |

### Limits

As a test, six supercells were drawn from the harmonic phonons' own distribution of displacements, with zero-point motion. This is the rms force that the harmonic constants miss in them, as a share of the whole, at the first of 100, 300 and 600 K where it passes 40%. The test's supercell is smaller than the phonons', and has harmonic constants of its own. A large share need not shift an element's mean frequency much.

| T (K) | All atoms of S6 | O | Al | As | Xe |
| --- | --- | --- | --- | --- | --- |
| 100 | 30% | 34% | 20% | 18% | 44% |
| 300 | 51% | 59% | 23% | 22% | 70% |

The motion is harmonic, so the peaks are symmetric. These values have no error bar of their own. With the force constants interpolated between the supercell's own wave vectors, S6 has imaginary modes down to 0.34i THz, which are left out of any sum that meets them. At q = (0, 0, 1/2) in the conventional cell's reciprocal axes, interpolation gives 0.34i THz, and a supercell that holds that wave vector gives 0.19 THz. So that mode is an artefact of the interpolation. False softness tends to overstate the atoms' thermal motion, and makes other values that hang on the lowest modes less sure. The potential has no spins, so magnetic order, its heat capacity and its coupling to the lattice are left out. In S6 51% of the rms force at 300 K isn't harmonic, so its values at that temperature and above are rough. For Xe in S6 44% of the rms force isn't harmonic at 100 K, so that element's motion is rough from there. No separate long-range electric term is added to the phonons, so the splitting of longitudinal from transverse optical modes is missing at Γ and rough near it. A shell ends at the widest gap in its distances that begins within 1.35 times the shortest. For loose contacts a small change of structure can move that end far, so their counts and means can't be compared between polymorphs. The Xe–O contacts stop at 4.311 Å, and the next is at 5.420 Å. The Al–Xe contacts stop at 4.542 Å, and the next is at 6.852 Å. The As–Xe contacts stop at 4.527 Å, and the next is at 6.041 Å. The Xe–Xe contacts stop at 4.268 Å, and the next is at 5.530 Å.

## Optical properties of AlAsXeO5 in polymorph S6

It is one ordered structure, in space group P-1.

#### Set-up

The cell has 64 atoms, and these vectors in Å, which fix the axes x, y and z and all fractional coordinates: a₁ = (5.5370, 0.0001, 0.0006); a₂ = (-0.0005, 9.5900, 0.0000); a₃ = (-2.7640, -1.5877, 25.3008). The ground state is that of r²SCAN+rVV10 in VASP, at 600 eV on a 3×2×1 mesh, with 448 valence electrons. No Hubbard U is added. The spins are in the lowest collinear order that was found for a cell of 64 atoms, with opposed sublattices.

```
       N       E                     dE             d eps       ncg     rms          rms(c)
DAV:   1     0.898467810091E+04    0.89847E+04   -0.16807E+05  7995   0.461E+03
DAV:   2     0.181540255461E+04   -0.71693E+04   -0.66217E+04  5865   0.156E+03
DAV:   3    -0.510002286747E+03   -0.23254E+04   -0.21900E+04  6450   0.417E+02
DAV:   4    -0.840289242021E+03   -0.33029E+03   -0.32452E+03  6495   0.175E+02
DAV:   5    -0.856926700909E+03   -0.16637E+02   -0.16411E+02  6705   0.486E+01
DAV:   6    -0.857579108566E+03   -0.65241E+00   -0.64903E+00  6750   0.818E+00    0.502E+01
DAV:   7    -0.703324373272E+03    0.15425E+03   -0.30473E+01  8100   0.319E+01    0.344E+01
DAV:   8    -0.689127590676E+03    0.14197E+02   -0.13164E+02  8115   0.475E+01    0.172E+01
DAV:   9    -0.689134412386E+03   -0.68217E-02   -0.98688E+00  6930   0.121E+01    0.125E+01
DAV:  10    -0.689135239374E+03   -0.82699E-03   -0.17473E+00  7725   0.727E+00    0.743E+00
DAV:  11    -0.689417902590E+03   -0.28266E+00   -0.10484E+00  6840   0.451E+00    0.144E+00
DAV:  12    -0.689435273036E+03   -0.17370E-01   -0.14378E-01  6210   0.153E+00    0.875E-01
DAV:  13    -0.689436838412E+03   -0.15654E-02   -0.33596E-02  7620   0.751E-01    0.398E-01
DAV:  14    -0.689437802485E+03   -0.96407E-03   -0.76519E-03  7380   0.340E-01    0.235E-01
DAV:  15    -0.689439002821E+03   -0.12003E-02   -0.34274E-03  6315   0.239E-01    0.819E-02
DAV:  16    -0.689439043891E+03   -0.41070E-04   -0.76577E-04  5955   0.106E-01    0.575E-02
DAV:  17    -0.689438964779E+03    0.79112E-04   -0.33080E-04  6015   0.748E-02    0.235E-02
DAV:  18    -0.689438922278E+03    0.42501E-04   -0.13755E-04  4965   0.362E-02    0.201E-02
DAV:  19    -0.689438816871E+03    0.10541E-03   -0.90123E-05  4755   0.382E-02    0.156E-02
DAV:  20    -0.689438715184E+03    0.10169E-03   -0.13461E-04  4470   0.507E-02    0.121E-02
DAV:  21    -0.689438702450E+03    0.12734E-04   -0.10857E-04  4830   0.286E-02
   1 F= -.68943870E+03 E0= -.68943870E+03  d E =-.235301E-24  mag=     0.0000
```

Its density was then held while many empty bands were found on other meshes. ε₂ is the sum of the squared dipoles of all the vertical transitions at each energy, broadened by Gaussians of 0.1 eV, since tetrahedra need too much memory in so large a cell. This treats electrons and holes as independent, so it has no excitons, no local fields and no transitions that need a phonon. These are the optical run's main settings.

```
ENCUT = 600
NBANDS = 593
ISMEAR = 0
SIGMA = 0.1
ISPIN = 2
METAGGA = R2SCAN
LUSE_VDW = True
BPARAM = 11.95
CPARAM = 0.0093
ICHARG = 11
LOPTICS = True
OMEGAMAX = 120
NEDOS = 12001
CSHIFT = 1e-06
```

#### Convergence

On the 3×1×1 mesh VASP's real part begins with the static tensor:

```
  frequency dependent      REAL DIELECTRIC FUNCTION (independent particle, no local field effects) density-density
     E(ev)        X           Y           Z
    0.000000    2.330674    2.336072    2.479604
```

On the 4×2×1 mesh VASP's real part begins with the static tensor:

```
  frequency dependent      REAL DIELECTRIC FUNCTION (independent particle, no local field effects) density-density
     E(ev)        X           Y           Z
    0.000000    2.325784    2.325657    2.478760
```

| Mesh | Distinct points | Bands | Complete to (eV) | Least direct gap (eV) | ε₁(0) along x | Along y | Along z | Mean |
| --- | --- | --- | --- | --- | --- | --- | --- | --- |
| 3×1×1 | 2 | 600 | 25.71 | 2.412 | 2.331 | 2.336 | 2.479 | 2.382 |
| 4×2×1 | 6 | 600 | 25.72 | 2.405 | 2.326 | 2.326 | 2.479 | 2.377 |

A run is complete up to its top band's lowest level, measured from the valence top. VASP rounds the number of bands up to suit its processors, so two meshes can have unlike numbers. The finer mesh is the one used from here on. As a check, the static limit was also summed directly from the dipoles at the mesh's points, as ε = 1 + (8π e²/V) Σ w r²/ΔE, where r² is the squared dipole as a mean over x, y and z, with e² = 14.400 eV Å, V = 1343.48 Å³ and w each point's weight with its spins. That gives 2.377, against 2.377 from VASP. Up to 23 eV, where both runs are complete, this sum is 2.336 on the coarser mesh and 2.331 on the finer. The table shows how this sum and the oscillator strengths build up with the transitions' energy.

| Up to (eV) | ε₁(0) so far | Electrons' worth of strength |
| --- | --- | --- |
| 3 | 1.006 | 0.04 |
| 4 | 1.022 | 0.22 |
| 5 | 1.042 | 0.62 |
| 6 | 1.059 | 1.14 |
| 7 | 1.094 | 2.58 |
| 8 | 1.201 | 8.52 |
| 9 | 1.292 | 14.82 |
| 10 | 1.428 | 26.92 |
| 12 | 1.759 | 66.01 |
| 14 | 1.998 | 105.01 |
| 16 | 2.128 | 133.34 |
| 18 | 2.217 | 158.29 |
| 20 | 2.280 | 180.46 |
| 22 | 2.315 | 195.48 |
| 24 | 2.342 | 209.22 |
| 26 | 2.358 | 218.81 |
| 28 | 2.367 | 225.11 |
| 30 | 2.371 | 228.00 |
| all | 2.377 | 236.85 |

A complete set of bands would give about the cell's 448 electrons, so 211 are missing, all in transitions above 25.72 eV. One electron's strength at the energy ΔE adds (4π e² ħ²/mV)/ΔE² = 1.03 eV²/ΔE² to the static permittivity. So the permittivity here is too low, by at most 211 × 1.03/25.72² = 0.33, and by less as far as those transitions lie higher.

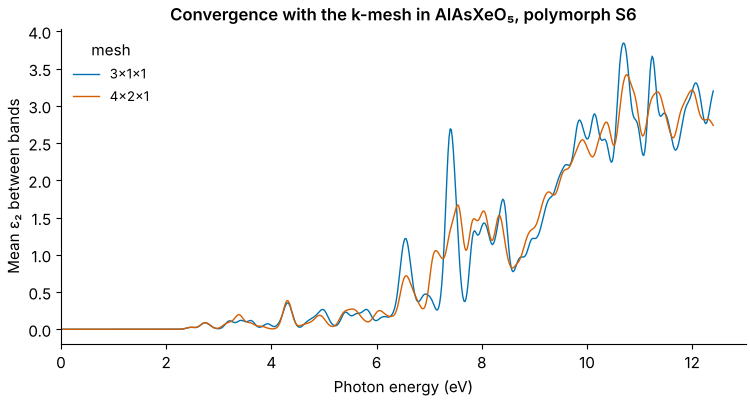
The mean ε₂ of transitions between bands on each k-mesh, as calculated, with no shift and no further smoothing.

#### The gap

The band edges were sought on the finer mesh and in a further run at the held density, at Γ and at the band edges' own points. These are VASP's levels in eV round the gap, where the edges and the least direct gap lie. The two spins have the same levels, so either stands for both.

```
 spin component 1
 k-point     2 :       0.2500    0.0000    0.0000
  band No.  band energies     occupation
    223      -1.9579      1.00000
    224      -1.9541      1.00000
    225       0.4718      0.00000
    226       0.4721      0.00000
 spin component 1
 k-point     6 :       0.5000    0.5000    0.0000
  band No.  band energies     occupation
    223      -1.9666      1.00000
    224      -1.9661      1.00000
    225       0.4470      0.00000
    226       0.4480      0.00000
 spin component 1
 k-point     1 :       0.5000    0.0000    0.0000
  band No.  band energies     occupation
    223      -1.9551      1.00000
    224      -1.9550      1.00000
    225       0.4495      0.00000
    226       0.4505      0.00000
```

So r²SCAN+rVV10 has the valence top at (0.25, 0, 0) and the conduction bottom at (0.5, 0.5, 0), and its gap is 0.4470 − (-1.9541) = 2.401 eV. The least direct gap is 2.405 eV, at (0.5, 0, 0).

A semilocal functional tends to make gaps too narrow, so the levels were calculated again in the hybrid HSE06. A gap needs fewer k-points than a spectrum does. It was run at 500 eV on a 2×2×1 mesh, with the band edges' own points added at no weight where the mesh lacks them. r²SCAN was run first with the same settings and no rVV10, to give the starting orbitals and a gap to compare with.

```
 spin component 1
 k-point     3 :       0.0000    0.5000    0.0000
  band No.  band energies     occupation
    223      -1.9508      1.00000
    224      -1.9458      1.00000
    225       0.4657      0.00000
    226       0.4666      0.00000
 spin component 1
 k-point     4 :       0.5000    0.5000    0.0000
  band No.  band energies     occupation
    223      -1.9592      1.00000
    224      -1.9589      1.00000
    225       0.4467      0.00000
    226       0.4476      0.00000
 spin component 1
 k-point     2 :       0.5000    0.0000    0.0000
  band No.  band energies     occupation
    223      -1.9492      1.00000
    224      -1.9491      1.00000
    225       0.4491      0.00000
    226       0.4501      0.00000
```

Its gap is 0.4467 − (-1.9458) = 2.393 eV, and its least direct gap among these few points 2.398 eV. The hybrid then took these settings and cycles.

```
ENCUT = 500
NBANDS = 240
ISPIN = 2
GGA = PE
LHFCALC = True
HFSCREEN = 0.20787
PRECFOCK = Fast
```

```
       N       E                     dE             d eps       ncg     rms          rms(c)
DAV:   1    -0.460445156639E+03   -0.46045E+03   -0.13850E+01  6180   0.197E+01    0.133E+01
DAV:   2    -0.460587089267E+03   -0.14193E+00   -0.11453E+00  7140   0.429E+00    0.165E+01
DAV:   3    -0.460576817190E+03    0.10272E-01   -0.57206E-02  7500   0.766E-01    0.134E+01
DAV:   4    -0.460565948858E+03    0.10868E-01   -0.52144E-03  5100   0.256E-01    0.101E+01
DAV:   5    -0.460559679289E+03    0.62696E-02   -0.21831E-03  4020   0.178E-01    0.755E+00
DAV:   6    -0.460556315985E+03    0.33633E-02   -0.17461E-03  3720   0.142E-01    0.564E+00
DAV:   7    -0.460554521515E+03    0.17945E-02   -0.76481E-04  3300   0.125E-01    0.421E+00
DAV:   8    -0.460553544114E+03    0.97740E-03   -0.63234E-04  3300   0.108E-01    0.313E+00
DAV:   9    -0.460553024801E+03    0.51931E-03   -0.42490E-04  3300   0.101E-01
   1 F= -.46055302E+03 E0= -.46055302E+03  d E =-.478058E-15  mag=     0.0000
```

These are its levels at every point that was run, in spin 1.

```
 spin component 1
 k-point     1 :       0.0000    0.0000    0.0000
  band No.  band energies     occupation
    223      -2.4787      1.00000
    224      -2.4598      1.00000
    225       1.2101      0.00000
    226       1.2117      0.00000
 k-point     2 :       0.5000    0.0000    0.0000
  band No.  band energies     occupation
    223      -2.4478      1.00000
    224      -2.4477      1.00000
    225       1.1928      0.00000
    226       1.1939      0.00000
 k-point     3 :       0.0000    0.5000    0.0000
  band No.  band energies     occupation
    223      -2.4490      1.00000
    224      -2.4439      1.00000
    225       1.2105      0.00000
    226       1.2116      0.00000
 k-point     4 :       0.5000    0.5000    0.0000
  band No.  band energies     occupation
    223      -2.4591      1.00000
    224      -2.4589      1.00000
    225       1.1906      0.00000
    226       1.1916      0.00000
 k-point     5 :       0.2500    0.0000    0.0000
  band No.  band energies     occupation
    223      -2.4492      1.00000
    224      -2.4444      1.00000
    225       1.2144      0.00000
    226       1.2145      0.00000
```

The valence top lies at (0, 0.5, 0) and the conduction bottom at (0.5, 0.5, 0), so the gap is 1.1906 − (-2.4439) = 3.635 eV. Among these points the least direct gap is 3.640 eV, at (0.5, 0, 0). At the same settings the hybrid thus changes the gap by +1.242 eV. Those settings, with no rVV10, a lower cutoff and fewer points, take the gap from r²SCAN+rVV10's 2.401 to 2.393 eV, which no error bar here covers. Against the gap of the spectrum's own bands, HSE06's lies 3.6345 − 2.4011 = 1.2334 eV higher. Moving all their empty levels up by that puts their least direct gap at 2.405 + 1.233 = 3.64 eV.

For an error bar both were run again on a 2×1×1 mesh. First r²SCAN, then HSE06:

```
 spin component 2
 k-point     3 :       0.2500    0.0000    0.0000
  band No.  band energies     occupation
    223      -1.9521      1.00000
    224      -1.9476      1.00000
    225       0.4742      0.00000
    226       0.4746      0.00000
 spin component 1
 k-point     2 :       0.5000    0.0000    0.0000
  band No.  band energies     occupation
    223      -1.9493      1.00000
    224      -1.9492      1.00000
    225       0.4514      0.00000
    226       0.4523      0.00000
```

```
 spin component 1
 k-point     3 :       0.2500    0.0000    0.0000
  band No.  band energies     occupation
    223      -2.4544      1.00000
    224      -2.4494      1.00000
    225       1.2154      0.00000
    226       1.2156      0.00000
 spin component 1
 k-point     2 :       0.5000    0.0000    0.0000
  band No.  band energies     occupation
    223      -2.4496      1.00000
    224      -2.4496      1.00000
    225       1.1938      0.00000
    226       1.1948      0.00000
```

Here the gaps are 0.4514 − (-1.9476) = 2.399 eV and 1.1938 − (-2.4494) = 3.643 eV, so the hybrid's change is +1.244 eV. HSE06's gaps on the two meshes differ by |3.6345 − 3.6432| = 0.0087 eV.

Heavy atoms' orbitals make up part of the band edges, so r²SCAN was also run with spinors and spin–orbit coupling, self-consistently on a 2×2×1 mesh with the band edges' own points added, and with the spins along z. Without the coupling it gave edges that are already printed above. These are the edges with it, where each level holds one electron.

```
 k-point     4 :       0.5000    0.5000    0.0000
  band No.  band energies     occupation
    445      -1.5982      1.00000
    446      -1.5981      1.00000
    447      -1.5977      1.00000
    448      -1.5976      1.00000
    449       0.4368      0.00000
    450       0.4371      0.00000
    451       0.4402      0.00000
    452       0.4403      0.00000
```

The gap goes from 0.4467 − (-1.9458) = 2.393 eV to 0.4368 − (-1.5976) = 2.034 eV, a change of -0.358 eV. Added to HSE06's gap, that gives 3.28 eV. The spectrum below leaves the coupling out.

#### Which transitions are allowed

A transition's oscillator strength along an axis is f = ΔE |r|² / (ħ²/2m), with r the dipole between its two states, read from VASP's file WAVEDER. It is added up over degenerate levels, for one spin. ħ²/2m is 3.810 eV Å². Here and below, physical constants are CODATA's. V1 is the highest filled band and C1 the lowest empty one. Here a transition counts as allowed if f reaches 0.05 along some axis, as forbidden if it stays under 0.001, and as weak in between. These are the lowest at the points of the further run, among those from at most the 11 highest filled bands to at most the 7 lowest empty ones, with r²SCAN+rVV10's own energies.

At (0.5, 0, 0):

| ΔE (eV) | From | To | r² along x, y, z (Å²) | f along x | f along y | f along z | Kind |
| --- | --- | --- | --- | --- | --- | --- | --- |
| 2.405 | V1+2 (Xe p 98%) | C1+2 (O p 98%) | 0.0011, 0.0009, 0.0006 | 0.0007 | 0.0006 | 0.0004 | forbidden |
| 2.433 | V1+2 (Xe p 98%) | C3+4 (O p 98%) | 0.0006, 0.0012, 0.0000 | 0.0004 | 0.0008 | 0.0000 | forbidden |
| 2.436 | V3+4 (Xe p 97%) | C1+2 (O p 98%) | 0.0040, 0.0008, 0.0012 | 0.0025 | 0.0005 | 0.0008 | weak |
| 2.464 | V3+4 (Xe p 97%) | C3+4 (O p 98%) | 0.0004, 0.0002, 0.0000 | 0.0002 | 0.0001 | 0.0000 | forbidden |
| 2.491 | V5+6 (Xe p 97%) | C1+2 (O p 98%) | 0.0010, 0.0004, 0.0053 | 0.0007 | 0.0002 | 0.0034 | weak |
| 2.518 | V5+6 (Xe p 97%) | C3+4 (O p 98%) | 0.0003, 0.0005, 0.0000 | 0.0002 | 0.0003 | 0.0000 | forbidden |
| 2.656 | V7+8 (Xe p 89% and O p 10%) | C1+2 (O p 98%) | 0.0118, 0.0000, 0.0049 | 0.0082 | 0.0000 | 0.0034 | weak |
| 2.683 | V7+8 (Xe p 89% and O p 10%) | C3+4 (O p 98%) | 0.0001, 0.0003, 0.0000 | 0.0000 | 0.0002 | 0.0000 | forbidden |
| 2.687 | V9+10 (Xe p 90%) | C1+2 (O p 98%) | 0.0001, 0.0071, 0.0000 | 0.0001 | 0.0050 | 0.0000 | weak |
| 2.714 | V9+10 (Xe p 90%) | C3+4 (O p 98%) | 0.0049, 0.0000, 0.0003 | 0.0035 | 0.0000 | 0.0002 | weak |

At (0.25, 0, 0):

| ΔE (eV) | From | To | r² along x, y, z (Å²) | f along x | f along y | f along z | Kind |
| --- | --- | --- | --- | --- | --- | --- | --- |
| 2.427 | V1 (Xe p 98%) | C1+2+3+4 (O p 98%) | 0.0010, 0.0001, 0.0026 | 0.0006 | 0.0001 | 0.0017 | weak |
| 2.431 | V2 (Xe p 98%) | C1+2+3+4 (O p 98%) | 0.0012, 0.0002, 0.0010 | 0.0008 | 0.0001 | 0.0007 | forbidden |
| 2.459 | V3 (Xe p 97%) | C1+2+3+4 (O p 98%) | 0.0007, 0.0014, 0.0007 | 0.0005 | 0.0009 | 0.0005 | forbidden |
| 2.491 | V4 (Xe p 97%) | C1+2+3+4 (O p 98%) | 0.0001, 0.0023, 0.0006 | 0.0000 | 0.0015 | 0.0004 | weak |
| 2.525 | V5 (Xe p 98%) | C1+2+3+4 (O p 98%) | 0.0005, 0.0012, 0.0025 | 0.0004 | 0.0008 | 0.0017 | weak |
| 2.549 | V6 (Xe p 98%) | C1+2+3+4 (O p 98%) | 0.0009, 0.0011, 0.0008 | 0.0006 | 0.0007 | 0.0005 | forbidden |
| 2.671 | V7 (Xe p 89% and O p 10%) | C1+2+3+4 (O p 98%) | 0.0009, 0.0056, 0.0002 | 0.0006 | 0.0039 | 0.0001 | weak |
| 2.684 | V8 (Xe p 92%) | C1+2+3+4 (O p 98%) | 0.0015, 0.0027, 0.0025 | 0.0011 | 0.0019 | 0.0018 | weak |
| 2.722 | V9 (Xe p 89% and O p 10%) | C1+2+3+4 (O p 98%) | 0.0033, 0.0022, 0.0004 | 0.0023 | 0.0016 | 0.0003 | weak |
| 2.731 | V10 (Xe p 89% and O p 10%) | C1+2+3+4 (O p 98%) | 0.0002, 0.0021, 0.0085 | 0.0001 | 0.0015 | 0.0061 | weak |

At Γ:

| ΔE (eV) | From | To | r² along x, y, z (Å²) | f along x | f along y | f along z | Kind |
| --- | --- | --- | --- | --- | --- | --- | --- |
| 2.433 | V1 (Xe p 97%) | C1+2 (O p 98%) | 0.0000, 0.0042, 0.0002 | 0.0000 | 0.0027 | 0.0001 | weak |
| 2.456 | V2+3 (Xe p 98%) | C1+2 (O p 98%) | 0.0000, 0.0032, 0.0046 | 0.0000 | 0.0021 | 0.0030 | weak |
| 2.464 | V1 (Xe p 97%) | C3+4 (O p 98%) | 0.0001, 0.0000, 0.0000 | 0.0001 | 0.0000 | 0.0000 | forbidden |
| 2.487 | V2+3 (Xe p 98%) | C3+4 (O p 98%) | 0.0026, 0.0000, 0.0000 | 0.0017 | 0.0000 | 0.0000 | weak |
| 2.506 | V4 (Xe p 97%) | C1+2 (O p 98%) | 0.0000, 0.0000, 0.0000 | 0.0000 | 0.0000 | 0.0000 | forbidden |
| 2.536 | V4 (Xe p 97%) | C3+4 (O p 98%) | 0.0000, 0.0000, 0.0001 | 0.0000 | 0.0000 | 0.0000 | forbidden |
| 2.562 | V5 (Xe p 99%) | C1+2 (O p 98%) | 0.0000, 0.0000, 0.0022 | 0.0000 | 0.0000 | 0.0015 | weak |
| 2.564 | V6 (Xe p 99%) | C1+2 (O p 98%) | 0.0000, 0.0000, 0.0001 | 0.0000 | 0.0000 | 0.0000 | forbidden |
| 2.592 | V5 (Xe p 99%) | C3+4 (O p 98%) | 0.0000, 0.0000, 0.0000 | 0.0000 | 0.0000 | 0.0000 | forbidden |
| 2.595 | V6 (Xe p 99%) | C3+4 (O p 98%) | 0.0000, 0.0000, 0.0021 | 0.0000 | 0.0000 | 0.0014 | weak |

The lowest transition, at (0.5, 0, 0), goes from Xe p 98% to O p 98%. It is forbidden. None of the transitions listed is allowed.

#### The spectrum

These are rows of VASP's imaginary part, every 0.1 eV and then every 0.5, on the 4×2×1 mesh, from just under the gap, before any shift.

```
  frequency dependent IMAGINARY DIELECTRIC FUNCTION (independent particle, no local field effects) density-density
     E(ev)      X         Y         Z
    2.200000    0.000089    0.000086    0.000075
    2.300000    0.003069    0.002988    0.003117
    2.400000    0.016887    0.016933    0.022785
    2.500000    0.020196    0.021089    0.036446
    2.600000    0.029604    0.030115    0.037954
    2.700000    0.068728    0.070275    0.101142
    2.800000    0.057799    0.056813    0.108661
    2.900000    0.016079    0.014665    0.039881
    3.000000    0.021939    0.015174    0.012167
    3.100000    0.095401    0.064755    0.021419
    3.200000    0.116116    0.116432    0.059648
    3.300000    0.125213    0.185083    0.130443
    3.400000    0.185699    0.241143    0.148705
    3.500000    0.079051    0.091675    0.149964
    3.600000    0.057454    0.027751    0.177441
    3.700000    0.057309    0.028066    0.079870
    3.800000    0.059686    0.038125    0.027395
    3.900000    0.028533    0.022619    0.016237
    4.000000    0.006099    0.007676    0.004600
    4.100000    0.012886    0.015233    0.036606
    4.200000    0.097561    0.099663    0.326413
    4.300000    0.255593    0.246676    0.644474
    4.400000    0.178882    0.175718    0.264583
    4.500000    0.036493    0.033008    0.085091
    4.600000    0.015295    0.018710    0.148828
    4.700000    0.055682    0.067671    0.129616
    4.800000    0.169108    0.157635    0.062679
    4.900000    0.266756    0.245023    0.043787
    5.000000    0.163064    0.181443    0.079099
    5.100000    0.051497    0.057545    0.056575
    5.200000    0.025507    0.017778    0.094725
    5.300000    0.023716    0.056227    0.345969
    5.400000    0.049035    0.105946    0.573376
    5.500000    0.136186    0.095305    0.575256
    5.600000    0.156485    0.109071    0.510136
    5.700000    0.099481    0.116717    0.311353
    5.800000    0.086965    0.071494    0.150610
    5.900000    0.134899    0.096203    0.145339
    6.000000    0.226345    0.185256    0.269118
    6.100000    0.239411    0.189923    0.291022
    6.200000    0.223630    0.151569    0.188044
    6.300000    0.195827    0.176062    0.147607
    6.400000    0.303114    0.355252    0.257397
    6.500000    0.654619    0.791181    0.457255
    6.600000    0.728170    0.795073    0.571162
    6.700000    0.628538    0.412038    0.525804
    6.800000    0.435235    0.305273    0.301206
    6.900000    0.295275    0.266951    0.272725
    7.000000    0.462356    0.941076    0.455599
    7.100000    0.807486    1.445645    0.869067
    7.200000    1.065375    0.839525    1.129821
    7.300000    1.228770    0.700435    1.075453
    7.400000    1.419987    1.227147    1.351110
    7.500000    1.279040    1.473570    1.962499
    7.600000    1.047961    1.087452    2.353117
    7.700000    0.648596    0.494951    2.007499
    7.800000    0.766364    0.897128    2.512732
    7.900000    0.846786    1.114464    2.503046
    8.000000    0.868312    0.772085    3.010550
    8.100000    1.114679    0.684272    2.585065
    8.200000    1.151644    0.986176    1.455860
    8.300000    1.226591    1.301371    1.940347
    8.400000    1.129919    1.169932    1.783697
    8.500000    0.764940    0.892381    1.171505
    8.600000    0.843598    0.931980    0.700395
    8.700000    1.115419    1.031861    0.593078
    8.800000    1.225658    1.309510    0.740592
    8.900000    1.464866    1.681363    0.745967
    9.000000    1.631437    1.671167    0.828277
    9.100000    1.895364    1.621912    1.100756
    9.200000    1.868264    1.945381    1.521685
    9.300000    1.854898    2.029429    1.627644
    9.400000    1.877301    1.847467    1.719995
    9.500000    2.210296    2.081449    1.756250
    9.600000    2.178156    2.100920    2.162387
    9.700000    1.819923    2.031889    2.880394
    9.800000    1.796252    1.813288    3.630956
    9.900000    1.842911    1.773233    3.970224
   10.000000    1.896712    1.840202    3.561896
   10.100000    1.972725    2.054954    2.942515
   10.200000    2.175365    2.237442    3.036674
   10.300000    2.314725    2.335739    3.484079
   10.400000    2.605778    2.369096    3.329704
   10.500000    2.638219    2.327796    2.373982
   10.600000    2.844178    2.847261    2.661273
   10.700000    3.129595    3.272613    3.572774
   10.800000    3.476874    3.281722    3.358517
   10.900000    3.083111    2.918838    3.565491
   11.000000    2.369624    2.787929    3.158300
   11.100000    2.482372    2.869990    2.621318
   11.200000    3.270889    3.011432    2.783330
   11.300000    3.453720    3.056225    2.997667
   11.400000    3.309882    3.317989    2.717773
   11.500000    2.877745    3.179967    2.530768
   11.600000    2.518714    2.517505    2.828409
   11.700000    2.424831    2.442860    3.125966
   11.800000    2.632812    2.946488    3.284984
   11.900000    2.922985    3.260957    3.166728
   12.000000    2.972457    2.964977    3.698652
   12.100000    2.763684    2.548372    3.715673
   12.200000    2.643396    2.590691    3.232199
   12.300000    2.490020    2.344370    3.635844
   12.400000    2.132830    2.229052    3.824155
   12.500000    2.628836    2.607305    3.100804
   13.000000    2.069981    2.243145    2.061466
   13.500000    2.292763    2.281413    1.745460
   14.000000    2.251449    2.108519    1.725697
   14.500000    2.053413    2.018443    1.475130
   15.000000    1.451300    1.588935    1.182851
   15.500000    1.967872    1.822114    0.987555
   16.000000    1.368829    1.212770    1.006513
   16.500000    0.911193    0.801788    2.050788
   17.000000    0.889097    0.869401    2.128164
   17.500000    0.922882    0.898915    1.343488
   18.000000    1.052261    0.963150    1.310611
   18.500000    0.883450    0.946803    0.836573
   19.000000    0.895555    0.917049    0.891934
   19.500000    0.869117    0.936432    1.248080
   20.000000    0.798470    0.762616    0.939804
   20.500000    0.566011    0.549924    0.581198
   21.000000    0.528282    0.541485    0.433613
   21.500000    0.556472    0.550973    0.510829
   22.000000    0.640526    0.582674    0.517162
   22.500000    0.542737    0.577288    0.473230
   23.000000    0.554862    0.528243    0.486489
   23.500000    0.422704    0.411733    0.397269
```

Every transition under 30 eV was moved up by the 1.233 eV that brings the gap to HSE06's, with its dipole kept, and ε₁ was found again. That takes the mean static permittivity from 2.38 to 2.24, with principal values from 2.19 to 2.32.

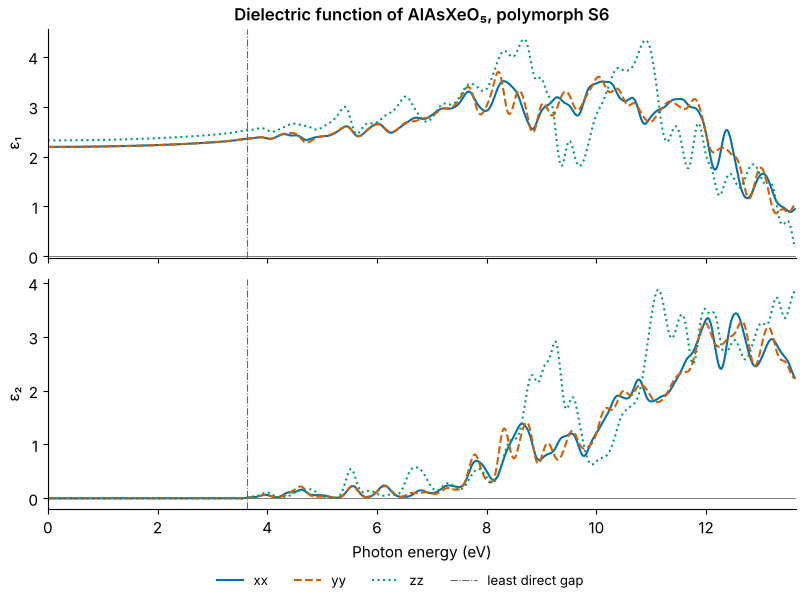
The real (top) and imaginary (bottom) diagonal parts of the dielectric tensor from independent transitions in r²SCAN+rVV10, moved up by 1.23 eV to HSE06's gap, smoothed by 0.05 eV.

The table gives the tensor that results, in the axes above, each value as a mean over 0.02 eV. The complex index is n + ik = √ε, the absorption coefficient is α = 4πk/λ, and the reflectance face on is |(√ε − 1)/(√ε + 1)|². In the table n, k and α are those of the mean of the tensor's diagonal, and R is the mean over its three principal polarisations.

| Energy (eV) | ε₁ xx | ε₁ yy | ε₁ zz | ε₁ xy | ε₁ xz | ε₁ yz | ε₂ xx | ε₂ yy | ε₂ zz | ε₂ xy | ε₂ xz | ε₂ yz | n | k | α (1/µm) | R (%) |
| --- | --- | --- | --- | --- | --- | --- | --- | --- | --- | --- | --- | --- | --- | --- | --- | --- |
| 0.0 | 2.19 | 2.19 | 2.32 | 0.00 | 0.00 | 0.00 | 0.00 | 0.00 | 0.00 | 0.00 | 0.00 | 0.00 | 1.496 | 0.000 | 0.00 | 3.9 |
| 0.5 | 2.20 | 2.20 | 2.33 | 0.00 | 0.00 | 0.00 | 0.00 | 0.00 | 0.00 | 0.00 | 0.00 | 0.00 | 1.496 | 0.000 | 0.00 | 4.0 |
| 1.0 | 2.20 | 2.20 | 2.33 | 0.00 | 0.00 | 0.00 | 0.00 | 0.00 | 0.00 | 0.00 | 0.00 | 0.00 | 1.499 | 0.000 | 0.00 | 4.0 |
| 1.5 | 2.21 | 2.21 | 2.35 | 0.00 | 0.00 | 0.00 | 0.00 | 0.00 | 0.00 | 0.00 | 0.00 | 0.00 | 1.503 | 0.000 | 0.00 | 4.0 |
| 2.0 | 2.23 | 2.23 | 2.37 | 0.00 | 0.00 | 0.00 | 0.00 | 0.00 | 0.00 | 0.00 | 0.00 | 0.00 | 1.509 | 0.000 | 0.00 | 4.1 |
| 2.5 | 2.25 | 2.25 | 2.40 | 0.00 | 0.00 | 0.00 | 0.00 | 0.00 | 0.00 | 0.00 | 0.00 | 0.00 | 1.517 | 0.000 | 0.00 | 4.2 |
| 2.7 | 2.26 | 2.26 | 2.41 | 0.00 | 0.00 | 0.00 | 0.00 | 0.00 | 0.00 | 0.00 | 0.00 | 0.00 | 1.521 | 0.000 | 0.00 | 4.3 |
| 2.8 | 2.27 | 2.27 | 2.42 | 0.00 | 0.00 | 0.00 | 0.00 | 0.00 | 0.00 | 0.00 | 0.00 | 0.00 | 1.523 | 0.000 | 0.00 | 4.3 |
| 2.9 | 2.28 | 2.28 | 2.43 | 0.00 | 0.00 | 0.00 | 0.00 | 0.00 | 0.00 | 0.00 | 0.00 | 0.00 | 1.526 | 0.000 | 0.00 | 4.3 |
| 3.0 | 2.28 | 2.28 | 2.44 | 0.00 | 0.00 | 0.00 | 0.00 | 0.00 | 0.00 | 0.00 | 0.00 | 0.00 | 1.528 | 0.000 | 0.00 | 4.4 |
| 3.1 | 2.29 | 2.29 | 2.45 | 0.00 | 0.00 | 0.00 | 0.00 | 0.00 | 0.00 | 0.00 | 0.00 | 0.00 | 1.531 | 0.000 | 0.00 | 4.4 |
| 3.2 | 2.30 | 2.30 | 2.46 | 0.00 | 0.00 | 0.00 | 0.00 | 0.00 | 0.00 | 0.00 | 0.00 | 0.00 | 1.534 | 0.000 | 0.00 | 4.4 |
| 3.3 | 2.31 | 2.31 | 2.47 | 0.00 | 0.00 | 0.00 | 0.00 | 0.00 | 0.00 | 0.00 | 0.00 | 0.00 | 1.538 | 0.000 | 0.00 | 4.5 |
| 3.4 | 2.32 | 2.32 | 2.48 | 0.00 | 0.00 | 0.00 | 0.00 | 0.00 | 0.00 | 0.00 | 0.00 | 0.00 | 1.542 | 0.000 | 0.00 | 4.5 |
| 3.5 | 2.34 | 2.34 | 2.50 | 0.00 | 0.00 | 0.00 | 0.00 | 0.00 | 0.00 | 0.00 | 0.00 | 0.00 | 1.547 | 0.000 | 0.00 | 4.6 |
| 3.6 | 2.36 | 2.36 | 2.53 | 0.00 | 0.00 | 0.00 | 0.00 | 0.00 | 0.00 | 0.00 | 0.00 | 0.00 | 1.554 | 0.000 | 0.00 | 4.7 |
| 3.7 | 2.36 | 2.36 | 2.54 | 0.00 | 0.00 | 0.00 | 0.02 | 0.02 | 0.04 | 0.00 | 0.00 | 0.00 | 1.555 | 0.008 | 0.32 | 4.7 |
| 3.8 | 2.38 | 2.38 | 2.55 | 0.00 | 0.00 | 0.00 | 0.02 | 0.02 | 0.03 | 0.00 | 0.00 | 0.00 | 1.561 | 0.008 | 0.32 | 4.8 |
| 3.9 | 2.39 | 2.39 | 2.58 | 0.00 | 0.00 | 0.00 | 0.06 | 0.06 | 0.08 | 0.00 | 0.00 | 0.00 | 1.567 | 0.020 | 0.81 | 4.9 |
| 4.0 | 2.36 | 2.36 | 2.53 | 0.00 | 0.00 | 0.00 | 0.07 | 0.07 | 0.12 | 0.00 | 0.00 | 0.00 | 1.554 | 0.028 | 1.13 | 4.7 |
| 4.1 | 2.36 | 2.36 | 2.49 | 0.00 | 0.00 | 0.00 | 0.03 | 0.03 | 0.06 | 0.00 | 0.00 | 0.00 | 1.550 | 0.012 | 0.51 | 4.6 |
| 4.2 | 2.41 | 2.41 | 2.53 | 0.00 | 0.00 | 0.00 | 0.01 | 0.01 | 0.02 | 0.00 | 0.00 | 0.00 | 1.566 | 0.004 | 0.17 | 4.9 |
| 4.3 | 2.46 | 2.46 | 2.59 | 0.00 | 0.00 | 0.00 | 0.07 | 0.04 | 0.02 | 0.00 | 0.00 | 0.00 | 1.582 | 0.014 | 0.60 | 5.1 |
| 4.4 | 2.42 | 2.47 | 2.64 | 0.00 | 0.00 | 0.00 | 0.12 | 0.10 | 0.04 | 0.00 | 0.00 | 0.00 | 1.585 | 0.028 | 1.23 | 5.1 |
| 4.5 | 2.43 | 2.47 | 2.67 | 0.00 | 0.00 | 0.00 | 0.10 | 0.15 | 0.11 | 0.00 | 0.00 | 0.00 | 1.589 | 0.038 | 1.72 | 5.2 |
| 4.6 | 2.41 | 2.39 | 2.63 | 0.00 | 0.00 | 0.00 | 0.18 | 0.25 | 0.16 | 0.00 | 0.00 | 0.00 | 1.575 | 0.061 | 2.86 | 5.0 |
| 4.7 | 2.31 | 2.26 | 2.62 | 0.00 | 0.00 | 0.01 | 0.12 | 0.15 | 0.15 | 0.00 | 0.00 | 0.00 | 1.548 | 0.045 | 2.14 | 4.7 |
| 4.8 | 2.36 | 2.32 | 2.58 | 0.00 | 0.00 | 0.00 | 0.06 | 0.03 | 0.18 | 0.00 | 0.00 | 0.01 | 1.556 | 0.029 | 1.42 | 4.8 |
| 4.9 | 2.39 | 2.38 | 2.52 | 0.00 | 0.00 | -0.01 | 0.06 | 0.03 | 0.11 | 0.00 | 0.00 | -0.01 | 1.559 | 0.021 | 1.04 | 4.8 |
| 5.0 | 2.41 | 2.41 | 2.59 | 0.00 | 0.00 | 0.00 | 0.06 | 0.04 | 0.03 | 0.00 | 0.00 | -0.01 | 1.571 | 0.013 | 0.68 | 4.9 |
| 5.1 | 2.41 | 2.42 | 2.65 | 0.00 | 0.00 | 0.00 | 0.04 | 0.03 | 0.02 | 0.00 | 0.00 | 0.00 | 1.579 | 0.010 | 0.51 | 5.0 |
| 5.2 | 2.45 | 2.46 | 2.72 | 0.00 | 0.00 | 0.00 | 0.01 | 0.01 | 0.01 | 0.00 | 0.00 | 0.00 | 1.595 | 0.003 | 0.16 | 5.3 |
| 5.3 | 2.51 | 2.52 | 2.84 | 0.00 | 0.00 | 0.00 | 0.01 | 0.01 | 0.01 | 0.00 | 0.00 | 0.00 | 1.620 | 0.003 | 0.15 | 5.6 |
| 5.4 | 2.60 | 2.60 | 3.04 | 0.00 | 0.00 | 0.00 | 0.05 | 0.06 | 0.18 | 0.00 | 0.00 | 0.00 | 1.658 | 0.029 | 1.61 | 6.1 |
| 5.5 | 2.61 | 2.60 | 2.87 | 0.00 | 0.00 | 0.00 | 0.21 | 0.21 | 0.61 | 0.00 | 0.00 | 0.00 | 1.644 | 0.104 | 5.82 | 6.1 |
| 5.6 | 2.42 | 2.42 | 2.40 | 0.00 | 0.00 | 0.00 | 0.23 | 0.23 | 0.42 | 0.00 | 0.00 | 0.00 | 1.557 | 0.095 | 5.40 | 4.9 |
| 5.7 | 2.40 | 2.40 | 2.52 | 0.00 | 0.00 | 0.00 | 0.07 | 0.06 | 0.10 | 0.00 | 0.00 | 0.00 | 1.563 | 0.025 | 1.42 | 4.8 |
| 5.8 | 2.51 | 2.52 | 2.67 | 0.00 | 0.00 | 0.00 | 0.01 | 0.01 | 0.13 | 0.00 | 0.00 | 0.00 | 1.602 | 0.016 | 0.97 | 5.4 |
| 5.9 | 2.60 | 2.60 | 2.66 | 0.00 | 0.00 | 0.00 | 0.04 | 0.05 | 0.15 | 0.00 | 0.00 | 0.00 | 1.619 | 0.024 | 1.41 | 5.6 |
| 6.0 | 2.67 | 2.65 | 2.68 | 0.00 | 0.00 | 0.00 | 0.12 | 0.12 | 0.08 | 0.00 | 0.00 | 0.00 | 1.634 | 0.033 | 1.98 | 5.8 |
| 6.1 | 2.63 | 2.63 | 2.77 | 0.00 | 0.00 | 0.00 | 0.25 | 0.23 | 0.04 | 0.00 | 0.00 | 0.00 | 1.637 | 0.052 | 3.24 | 5.9 |
| 6.2 | 2.48 | 2.50 | 2.86 | 0.00 | 0.00 | 0.00 | 0.22 | 0.22 | 0.07 | 0.00 | 0.00 | 0.00 | 1.617 | 0.053 | 3.31 | 5.6 |
| 6.3 | 2.48 | 2.48 | 2.91 | 0.00 | 0.00 | 0.00 | 0.08 | 0.10 | 0.07 | 0.00 | 0.00 | 0.00 | 1.620 | 0.025 | 1.59 | 5.6 |
| 6.4 | 2.57 | 2.57 | 3.05 | 0.00 | 0.00 | 0.00 | 0.03 | 0.02 | 0.07 | 0.00 | 0.00 | 0.00 | 1.652 | 0.012 | 0.75 | 6.0 |
| 6.5 | 2.65 | 2.67 | 3.23 | 0.00 | 0.00 | 0.00 | 0.03 | 0.04 | 0.23 | 0.00 | 0.00 | 0.00 | 1.689 | 0.029 | 1.93 | 6.6 |
| 6.6 | 2.73 | 2.71 | 3.15 | 0.00 | 0.00 | 0.01 | 0.03 | 0.10 | 0.53 | 0.00 | 0.00 | 0.01 | 1.692 | 0.066 | 4.40 | 6.7 |
| 6.7 | 2.79 | 2.70 | 2.94 | 0.00 | 0.00 | -0.01 | 0.11 | 0.10 | 0.59 | 0.00 | 0.00 | 0.01 | 1.678 | 0.079 | 5.33 | 6.6 |
| 6.8 | 2.76 | 2.76 | 2.78 | 0.00 | 0.00 | -0.01 | 0.16 | 0.10 | 0.55 | 0.00 | 0.00 | 0.00 | 1.665 | 0.081 | 5.56 | 6.4 |
| 6.9 | 2.75 | 2.77 | 2.67 | 0.00 | 0.00 | 0.00 | 0.11 | 0.12 | 0.38 | 0.00 | 0.00 | -0.01 | 1.655 | 0.062 | 4.32 | 6.2 |
| 7.0 | 2.83 | 2.79 | 2.76 | 0.00 | 0.00 | 0.01 | 0.09 | 0.09 | 0.19 | 0.00 | 0.00 | 0.00 | 1.672 | 0.037 | 2.61 | 6.3 |
| 7.1 | 2.92 | 2.90 | 2.94 | 0.00 | 0.00 | 0.00 | 0.12 | 0.08 | 0.13 | 0.00 | 0.00 | 0.00 | 1.709 | 0.031 | 2.25 | 6.9 |
| 7.2 | 2.98 | 2.97 | 3.08 | 0.00 | 0.00 | 0.00 | 0.20 | 0.16 | 0.23 | 0.00 | 0.00 | -0.01 | 1.735 | 0.056 | 4.09 | 7.3 |
| 7.3 | 2.95 | 2.96 | 3.05 | 0.00 | 0.00 | 0.01 | 0.25 | 0.20 | 0.30 | 0.00 | 0.00 | 0.00 | 1.730 | 0.072 | 5.35 | 7.2 |
| 7.4 | 2.98 | 3.00 | 3.04 | 0.00 | 0.00 | 0.00 | 0.22 | 0.16 | 0.22 | 0.00 | 0.00 | 0.01 | 1.735 | 0.058 | 4.37 | 7.3 |
| 7.5 | 3.05 | 3.14 | 3.18 | 0.00 | 0.00 | -0.01 | 0.20 | 0.16 | 0.16 | 0.00 | 0.00 | 0.00 | 1.768 | 0.049 | 3.70 | 7.7 |
| 7.6 | 3.24 | 3.34 | 3.38 | 0.00 | 0.00 | -0.01 | 0.25 | 0.25 | 0.20 | 0.00 | 0.00 | 0.00 | 1.823 | 0.063 | 4.89 | 8.6 |
| 7.7 | 3.34 | 3.44 | 3.48 | 0.00 | 0.00 | -0.01 | 0.55 | 0.65 | 0.40 | 0.00 | 0.00 | -0.01 | 1.855 | 0.144 | 11.26 | 9.2 |
| 7.8 | 3.10 | 3.01 | 3.43 | 0.00 | 0.00 | 0.01 | 0.73 | 0.89 | 0.53 | 0.00 | 0.00 | -0.02 | 1.795 | 0.200 | 15.79 | 8.6 |
| 7.9 | 2.96 | 2.78 | 3.32 | 0.00 | 0.00 | 0.02 | 0.65 | 0.52 | 0.56 | 0.00 | 0.00 | 0.00 | 1.745 | 0.165 | 13.22 | 7.7 |
| 8.0 | 2.89 | 3.02 | 3.32 | 0.00 | 0.00 | 0.00 | 0.51 | 0.32 | 0.37 | 0.00 | 0.00 | 0.01 | 1.758 | 0.115 | 9.33 | 7.7 |
| 8.1 | 3.05 | 3.28 | 3.58 | 0.00 | 0.00 | 0.00 | 0.32 | 0.25 | 0.27 | 0.00 | 0.00 | 0.00 | 1.820 | 0.077 | 6.34 | 8.5 |
| 8.2 | 3.39 | 3.82 | 3.92 | 0.00 | 0.00 | -0.01 | 0.37 | 0.61 | 0.37 | 0.00 | 0.00 | 0.01 | 1.929 | 0.117 | 9.71 | 10.2 |
| 8.3 | 3.54 | 3.40 | 4.15 | 0.00 | 0.00 | -0.02 | 0.71 | 1.45 | 0.72 | 0.00 | 0.00 | -0.01 | 1.939 | 0.248 | 20.84 | 11.0 |
| 8.4 | 3.48 | 2.73 | 4.06 | 0.00 | 0.00 | 0.00 | 0.97 | 1.06 | 1.08 | 0.00 | 0.00 | -0.03 | 1.870 | 0.276 | 23.53 | 10.0 |
| 8.5 | 3.36 | 3.08 | 3.97 | 0.00 | 0.00 | 0.03 | 1.14 | 0.62 | 1.09 | 0.00 | 0.00 | -0.01 | 1.880 | 0.253 | 21.77 | 10.0 |
| 8.6 | 3.18 | 3.41 | 4.24 | 0.00 | 0.00 | 0.03 | 1.40 | 1.06 | 1.18 | 0.00 | 0.00 | 0.02 | 1.926 | 0.315 | 27.49 | 11.1 |
| 8.7 | 2.81 | 3.09 | 4.43 | 0.00 | 0.00 | -0.01 | 1.35 | 1.43 | 1.73 | 0.00 | 0.00 | 0.03 | 1.898 | 0.397 | 34.96 | 11.2 |
| 8.8 | 2.54 | 2.46 | 3.97 | 0.00 | 0.00 | -0.04 | 1.19 | 1.34 | 2.38 | 0.00 | 0.00 | -0.01 | 1.789 | 0.458 | 40.84 | 10.2 |
| 8.9 | 2.62 | 2.56 | 3.42 | 0.00 | 0.00 | 0.03 | 0.70 | 0.58 | 2.13 | 0.00 | 0.00 | -0.03 | 1.725 | 0.330 | 29.76 | 8.5 |
| 9.0 | 2.95 | 3.13 | 3.70 | 0.00 | 0.00 | 0.00 | 0.73 | 0.74 | 2.29 | 0.00 | 0.00 | 0.06 | 1.838 | 0.340 | 31.04 | 10.1 |
| 9.1 | 3.02 | 2.99 | 3.20 | 0.00 | 0.00 | -0.05 | 0.83 | 1.09 | 2.53 | 0.00 | 0.00 | -0.03 | 1.799 | 0.411 | 37.95 | 10.3 |
| 9.2 | 3.10 | 2.75 | 3.17 | 0.00 | 0.00 | 0.04 | 0.83 | 0.89 | 2.79 | 0.00 | 0.00 | -0.05 | 1.785 | 0.421 | 39.28 | 10.3 |
| 9.3 | 3.23 | 3.03 | 1.98 | 0.00 | 0.00 | 0.05 | 1.04 | 0.66 | 2.96 | 0.00 | 0.01 | 0.00 | 1.718 | 0.453 | 42.65 | 11.0 |
| 9.4 | 3.07 | 3.31 | 1.75 | 0.00 | 0.00 | 0.08 | 1.16 | 0.87 | 1.66 | 0.01 | 0.01 | 0.07 | 1.687 | 0.364 | 34.66 | 8.9 |
| 9.5 | 3.05 | 3.29 | 2.49 | 0.00 | -0.02 | -0.05 | 1.18 | 1.21 | 1.72 | 0.00 | 0.01 | 0.15 | 1.760 | 0.389 | 37.50 | 9.6 |
| 9.6 | 2.86 | 2.95 | 1.98 | -0.01 | -0.02 | -0.17 | 1.22 | 1.27 | 1.94 | 0.02 | -0.02 | 0.01 | 1.671 | 0.443 | 43.07 | 9.3 |
| 9.7 | 2.80 | 2.93 | 1.76 | -0.02 | 0.01 | -0.08 | 0.87 | 0.96 | 1.35 | -0.03 | -0.02 | -0.10 | 1.614 | 0.329 | 32.35 | 7.4 |
| 9.8 | 3.23 | 3.19 | 1.99 | 0.05 | 0.02 | 0.01 | 0.74 | 0.91 | 0.83 | 0.00 | 0.01 | -0.08 | 1.692 | 0.244 | 24.28 | 7.4 |
| 9.9 | 3.44 | 3.35 | 2.47 | -0.02 | -0.01 | 0.01 | 1.05 | 0.99 | 0.59 | 0.05 | 0.01 | -0.06 | 1.775 | 0.247 | 24.82 | 8.5 |
| 10.0 | 3.46 | 3.61 | 2.87 | -0.06 | -0.01 | 0.04 | 1.20 | 1.16 | 0.69 | -0.04 | -0.01 | -0.06 | 1.841 | 0.276 | 28.01 | 9.6 |
| 10.1 | 3.52 | 3.58 | 3.04 | 0.05 | 0.02 | 0.08 | 1.39 | 1.59 | 0.76 | -0.07 | -0.01 | -0.04 | 1.869 | 0.334 | 34.19 | 10.4 |
| 10.2 | 3.49 | 3.29 | 3.34 | 0.06 | 0.01 | 0.09 | 1.54 | 1.71 | 0.78 | 0.03 | 0.03 | 0.02 | 1.871 | 0.360 | 37.17 | 10.7 |
| 10.3 | 3.49 | 3.30 | 3.65 | 0.00 | -0.03 | 0.05 | 1.81 | 1.59 | 0.99 | 0.05 | 0.01 | 0.08 | 1.905 | 0.385 | 40.19 | 11.4 |
| 10.4 | 3.19 | 3.40 | 3.82 | -0.03 | 0.00 | -0.02 | 1.93 | 1.85 | 1.38 | 0.02 | -0.04 | 0.08 | 1.916 | 0.449 | 47.30 | 12.1 |
| 10.5 | 3.11 | 3.14 | 3.70 | -0.04 | 0.04 | -0.07 | 1.87 | 2.05 | 1.62 | 0.02 | 0.01 | 0.04 | 1.886 | 0.489 | 51.99 | 12.0 |
| 10.6 | 3.14 | 2.98 | 3.74 | -0.06 | 0.00 | -0.06 | 1.83 | 1.88 | 1.69 | -0.05 | 0.03 | -0.04 | 1.876 | 0.480 | 51.62 | 11.8 |
| 10.7 | 3.20 | 3.13 | 3.84 | 0.04 | -0.03 | 0.00 | 2.10 | 1.98 | 1.74 | -0.07 | 0.02 | -0.05 | 1.911 | 0.508 | 55.14 | 12.5 |
| 10.8 | 2.78 | 2.90 | 4.18 | 0.07 | -0.03 | 0.03 | 2.27 | 2.14 | 1.99 | 0.00 | -0.02 | -0.03 | 1.898 | 0.561 | 61.44 | 13.1 |
| 10.9 | 2.61 | 2.73 | 4.40 | 0.02 | -0.01 | 0.02 | 1.87 | 2.07 | 2.60 | 0.06 | -0.01 | -0.02 | 1.892 | 0.576 | 63.64 | 12.9 |
| 11.0 | 2.82 | 2.66 | 4.15 | -0.04 | -0.01 | 0.09 | 1.79 | 1.87 | 3.38 | 0.03 | -0.06 | -0.03 | 1.896 | 0.619 | 69.01 | 13.3 |
| 11.1 | 2.93 | 2.82 | 3.42 | -0.03 | 0.08 | 0.09 | 1.83 | 1.77 | 3.94 | -0.01 | -0.02 | 0.14 | 1.873 | 0.670 | 75.41 | 13.8 |
| 11.2 | 2.96 | 2.97 | 2.51 | -0.03 | 0.03 | -0.16 | 1.91 | 1.82 | 3.77 | -0.02 | 0.05 | 0.11 | 1.813 | 0.689 | 78.24 | 13.9 |
| 11.3 | 3.05 | 3.11 | 2.20 | 0.00 | -0.02 | -0.04 | 1.93 | 1.96 | 3.13 | -0.05 | 0.04 | -0.10 | 1.792 | 0.652 | 74.73 | 13.3 |
| 11.4 | 3.16 | 3.10 | 2.61 | 0.05 | -0.01 | 0.05 | 2.10 | 2.18 | 2.90 | -0.03 | -0.02 | 0.03 | 1.838 | 0.651 | 75.27 | 13.5 |
| 11.5 | 3.15 | 3.01 | 2.59 | 0.06 | 0.02 | -0.03 | 2.27 | 2.31 | 3.34 | 0.04 | 0.02 | 0.04 | 1.851 | 0.713 | 83.09 | 14.4 |
| 11.6 | 3.16 | 2.94 | 1.97 | -0.02 | -0.02 | -0.04 | 2.50 | 2.36 | 3.49 | 0.07 | 0.01 | 0.04 | 1.811 | 0.768 | 90.24 | 15.1 |
| 11.7 | 2.97 | 3.01 | 1.64 | -0.05 | 0.01 | -0.13 | 2.65 | 2.33 | 2.68 | 0.01 | 0.01 | -0.01 | 1.752 | 0.729 | 86.39 | 14.0 |
| 11.8 | 3.01 | 3.22 | 2.55 | -0.04 | -0.02 | -0.06 | 2.77 | 2.68 | 2.40 | -0.02 | 0.04 | -0.15 | 1.851 | 0.707 | 84.56 | 14.2 |
| 11.9 | 2.83 | 2.96 | 2.73 | 0.00 | -0.07 | 0.08 | 3.07 | 3.15 | 3.39 | -0.06 | -0.02 | -0.08 | 1.886 | 0.848 | 102.31 | 16.6 |
| 12.0 | 2.54 | 2.44 | 1.91 | 0.05 | 0.00 | 0.04 | 3.38 | 3.31 | 3.54 | 0.00 | -0.07 | -0.03 | 1.790 | 0.953 | 115.93 | 17.7 |
| 12.1 | 1.82 | 2.04 | 1.86 | -0.01 | 0.02 | 0.08 | 3.26 | 3.02 | 3.41 | 0.02 | -0.01 | -0.02 | 1.683 | 0.961 | 117.85 | 17.1 |
| 12.2 | 1.68 | 2.13 | 1.19 | -0.01 | 0.00 | 0.03 | 2.57 | 2.79 | 3.40 | -0.02 | -0.03 | 0.04 | 1.585 | 0.920 | 113.78 | 16.0 |
| 12.3 | 2.33 | 2.19 | 1.30 | 0.02 | 0.06 | 0.03 | 2.30 | 2.84 | 2.66 | -0.01 | -0.04 | 0.02 | 1.610 | 0.807 | 100.64 | 14.1 |
| 12.4 | 2.63 | 2.13 | 1.68 | 0.02 | 0.06 | 0.02 | 3.05 | 2.99 | 2.71 | 0.02 | 0.05 | 0.03 | 1.698 | 0.859 | 107.91 | 15.4 |
| 12.5 | 2.08 | 2.01 | 1.61 | 0.00 | 0.02 | 0.01 | 3.44 | 3.01 | 2.98 | 0.03 | 0.05 | 0.06 | 1.669 | 0.942 | 119.29 | 16.7 |
| 12.6 | 1.52 | 1.94 | 1.32 | -0.04 | 0.00 | -0.08 | 3.44 | 3.24 | 2.85 | 0.02 | 0.09 | 0.03 | 1.604 | 0.990 | 126.47 | 17.4 |
| 12.7 | 1.16 | 1.37 | 1.50 | -0.02 | -0.10 | -0.04 | 3.01 | 3.32 | 2.52 | -0.03 | 0.07 | -0.07 | 1.514 | 0.974 | 125.31 | 16.7 |
| 12.8 | 1.16 | 1.06 | 1.84 | 0.00 | -0.12 | 0.05 | 2.62 | 2.72 | 2.70 | -0.01 | -0.05 | -0.05 | 1.475 | 0.908 | 117.80 | 15.3 |
| 12.9 | 1.45 | 1.54 | 1.86 | 0.00 | -0.03 | 0.07 | 2.40 | 2.36 | 3.03 | -0.02 | -0.11 | 0.03 | 1.530 | 0.849 | 110.98 | 14.0 |
| 13.0 | 1.66 | 1.86 | 1.57 | 0.02 | 0.04 | -0.02 | 2.57 | 2.78 | 3.32 | -0.01 | -0.08 | 0.08 | 1.589 | 0.909 | 119.73 | 15.6 |
| 13.1 | 1.65 | 1.54 | 1.41 | 0.03 | 0.07 | -0.08 | 2.83 | 3.21 | 3.16 | 0.01 | -0.04 | 0.02 | 1.575 | 0.974 | 129.26 | 16.9 |
| 13.2 | 1.33 | 0.95 | 1.57 | -0.01 | 0.06 | -0.08 | 3.00 | 3.13 | 3.46 | 0.02 | 0.01 | -0.07 | 1.538 | 1.039 | 138.99 | 18.3 |
| 13.3 | 1.05 | 0.82 | 0.91 | 0.01 | 0.03 | 0.02 | 2.83 | 2.64 | 3.86 | 0.00 | 0.01 | -0.12 | 1.444 | 1.077 | 145.16 | 18.9 |
| 13.4 | 0.99 | 1.00 | 0.55 | -0.01 | 0.06 | 0.08 | 2.66 | 2.57 | 3.32 | 0.03 | 0.02 | -0.08 | 1.382 | 1.031 | 140.05 | 17.9 |
| 13.5 | 0.89 | 0.83 | 0.82 | -0.05 | 0.01 | 0.14 | 2.56 | 2.46 | 3.42 | -0.01 | 0.06 | -0.04 | 1.376 | 1.023 | 139.91 | 17.6 |
| 13.6 | 0.92 | 1.04 | 0.20 | 0.01 | 0.01 | 0.21 | 2.23 | 2.20 | 3.90 | -0.06 | 0.02 | 0.08 | 1.339 | 1.036 | 142.83 | 17.8 |
| 14.0 | 1.02 | 1.05 | -0.15 | 0.01 | 0.03 | -0.14 | 1.78 | 1.81 | 1.64 | 0.01 | -0.03 | -0.07 | 1.117 | 0.781 | 110.76 | 14.0 |
| 14.5 | 0.89 | 0.72 | 0.26 | -0.01 | 0.00 | -0.04 | 3.45 | 3.15 | 1.91 | 0.02 | -0.02 | -0.04 | 1.328 | 1.068 | 156.95 | 19.2 |
| 15.0 | 0.60 | 0.28 | 0.47 | -0.03 | -0.01 | 0.01 | 2.40 | 2.37 | 1.65 | 0.04 | -0.02 | 0.01 | 1.147 | 0.932 | 141.69 | 16.2 |
| 15.5 | 0.15 | 0.29 | 0.21 | 0.03 | -0.02 | -0.02 | 1.84 | 2.13 | 1.23 | -0.01 | -0.01 | -0.01 | 0.992 | 0.875 | 137.40 | 16.2 |
| 16.0 | 0.05 | 0.04 | 0.36 | -0.01 | -0.02 | 0.01 | 1.70 | 1.77 | 1.14 | -0.02 | -0.02 | -0.01 | 0.919 | 0.835 | 135.37 | 15.9 |
| 16.5 | 0.13 | 0.17 | 0.42 | 0.02 | -0.03 | -0.04 | 1.59 | 1.61 | 1.05 | -0.04 | 0.02 | 0.00 | 0.915 | 0.774 | 129.47 | 14.1 |
| 17.0 | 0.00 | 0.08 | 0.75 | 0.00 | 0.02 | -0.04 | 1.10 | 1.37 | 1.00 | 0.00 | 0.01 | -0.05 | 0.855 | 0.675 | 116.24 | 13.1 |
| 17.5 | 0.03 | 0.11 | 1.21 | -0.01 | 0.01 | 0.03 | 1.05 | 0.97 | 1.44 | 0.01 | 0.02 | -0.01 | 0.920 | 0.628 | 111.37 | 12.8 |
| 18.0 | 0.28 | 0.30 | 0.92 | -0.01 | 0.00 | 0.05 | 0.99 | 1.03 | 1.68 | -0.03 | 0.01 | 0.02 | 0.957 | 0.645 | 117.58 | 10.9 |
| 18.5 | 0.50 | 0.45 | -0.10 | 0.00 | -0.02 | -0.03 | 1.00 | 1.08 | 1.59 | -0.02 | 0.00 | 0.02 | 0.878 | 0.698 | 130.90 | 12.5 |
| 19.0 | 0.39 | 0.41 | 0.14 | -0.02 | 0.02 | -0.01 | 1.06 | 1.04 | 1.20 | 0.00 | 0.05 | 0.00 | 0.852 | 0.645 | 124.29 | 11.5 |
| 19.5 | 0.34 | 0.33 | -0.09 | 0.01 | -0.02 | -0.01 | 1.02 | 1.03 | 0.92 | 0.03 | 0.01 | -0.02 | 0.775 | 0.638 | 126.08 | 13.6 |
| 20.0 | 0.35 | 0.33 | 0.32 | 0.02 | 0.00 | 0.00 | 0.89 | 0.92 | 0.84 | -0.02 | -0.02 | 0.01 | 0.798 | 0.552 | 111.82 | 9.8 |
| 20.5 | 0.20 | 0.25 | 0.50 | -0.02 | 0.00 | -0.05 | 0.87 | 0.92 | 0.97 | -0.02 | 0.02 | 0.00 | 0.802 | 0.574 | 119.19 | 10.7 |
| 21.0 | 0.26 | 0.15 | 0.07 | 0.00 | 0.00 | 0.00 | 0.87 | 0.82 | 1.10 | -0.01 | 0.00 | -0.01 | 0.744 | 0.626 | 133.32 | 13.3 |
| 21.5 | 0.20 | 0.20 | -0.05 | 0.00 | 0.01 | -0.01 | 0.65 | 0.63 | 0.60 | 0.00 | 0.01 | -0.01 | 0.613 | 0.511 | 111.26 | 14.8 |
| 22.0 | 0.27 | 0.35 | 0.02 | -0.03 | -0.01 | 0.02 | 0.60 | 0.56 | 0.56 | 0.00 | 0.00 | 0.01 | 0.642 | 0.445 | 99.33 | 12.0 |
| 22.5 | 0.38 | 0.39 | 0.24 | 0.01 | 0.01 | 0.01 | 0.53 | 0.54 | 0.50 | 0.00 | -0.02 | 0.01 | 0.694 | 0.378 | 86.28 | 8.0 |
| 23.0 | 0.32 | 0.31 | 0.23 | 0.00 | -0.01 | 0.00 | 0.67 | 0.60 | 0.52 | 0.01 | 0.00 | -0.01 | 0.690 | 0.432 | 100.64 | 9.4 |
| 23.5 | 0.31 | 0.33 | 0.27 | 0.01 | 0.00 | 0.01 | 0.57 | 0.61 | 0.46 | -0.01 | 0.00 | -0.02 | 0.683 | 0.402 | 95.72 | 8.8 |
| 24.0 | 0.35 | 0.29 | 0.28 | 0.00 | 0.01 | 0.03 | 0.56 | 0.58 | 0.52 | 0.00 | 0.01 | -0.02 | 0.686 | 0.405 | 98.44 | 8.8 |
| 24.5 | 0.26 | 0.26 | 0.24 | -0.01 | -0.01 | 0.00 | 0.45 | 0.44 | 0.47 | 0.00 | -0.01 | 0.00 | 0.619 | 0.363 | 90.21 | 10.1 |
| 25.0 | 0.32 | 0.31 | 0.28 | 0.00 | 0.01 | -0.01 | 0.37 | 0.39 | 0.33 | 0.01 | 0.00 | -0.01 | 0.622 | 0.292 | 74.00 | 8.4 |

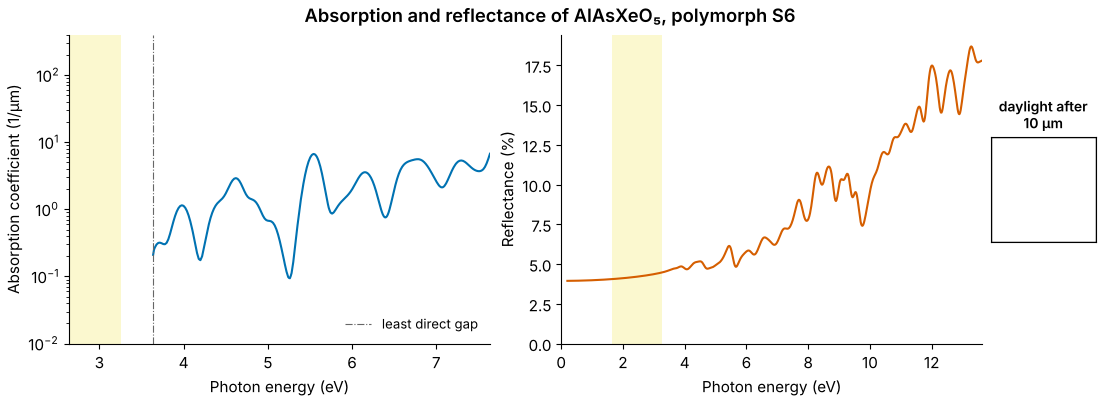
The absorption coefficient of the mean permittivity (left), and the reflectance face on as a mean over polarisations, smoothed by 0.05 eV (middle), moved up by 1.23 eV to HSE06's gap. Yellow marks the visible range. The square is the colour of daylight after 10 µm of the crystal, with no loss to reflection.

Daylight that has passed 10 µm of the crystal has the CIELAB coordinates L* 100, a* 0, b* 0, which is colourless. With no shift it has L* 95, a* -10, b* 112, which is yellow. Daylight and the eye are the CIE's standards, D65 and the observer of 1931. Excitons, which are left out, absorb below the gap, and so could colour it.

These are the most prominent peaks of the mean ε₂ between bands below 14 eV, after smoothing by 0.1 eV. The shares are those of the transitions within 0.25 eV of each, by the shells on which they start and end.

| Energy (eV) | ε₂ | Largest shares |
| --- | --- | --- |
| 4.62 | 0.15 | O p → O p 82% and Xe p → O p 14% |
| 5.54 | 0.25 | O p → O p 87% |
| 7.82 | 0.59 | O p → As s 22%, O p → O s 21% and O p → O p 19% |
| 9.22 | 1.48 | O p → O p 46% and O p → As s 10% |
| 12.02 | 3.24 | Xe p → Xe d 23%, O p → O p 12% and Xe p → O p 12% |
| 13.20 | 3.10 | O p → O p 15%, Xe p → O p 15% and Xe p → Xe d 12% |

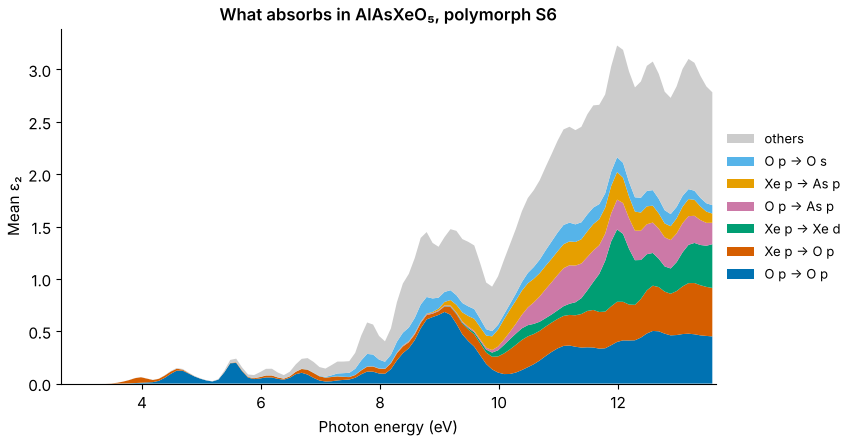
The mean ε₂, moved up by 1.23 eV to HSE06's gap, smoothed by 0.1 eV and split by the shells on which its transitions start and end. The shares are those at the coarser mesh's points, by the states' weights in the atoms' spheres.

#### Energy loss and films

A fast electron loses energy in proportion to −Im(1/ε), which peaks at a plasmon, where ε₁ passes through zero. A peak at which ε₁ stays far from zero comes from transitions between bands, and the main plasmon can lie above the range shown. Local fields, which are left out, move such peaks, and transitions above 30 eV count here only by their static part. The curve is highest near the end of its range, and isn't reliable there, since local fields can damp such a rise strongly and the calculated bands are running out.

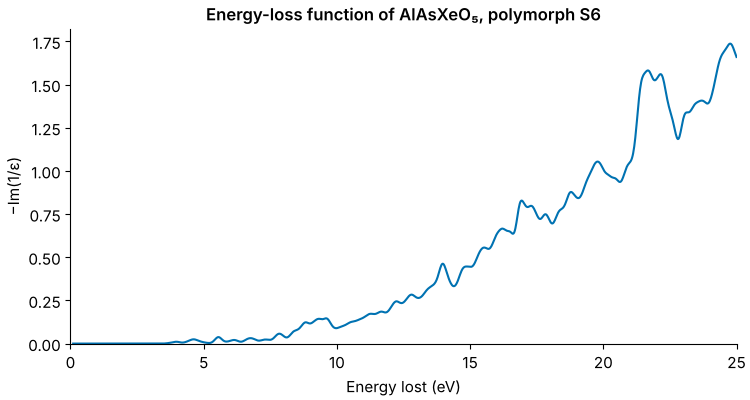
The loss function of the mean permittivity, as fast electrons would see it at small angles, moved up by 1.23 eV to HSE06's gap, smoothed by 0.1 eV.

| Peak (eV) | −Im(1/ε) | ε₁ there | ε₂ there |
| --- | --- | --- | --- |
| 21.68 | 1.58 | 0.15 | 0.58 |

A free-standing film of thickness d passes the share |(1 − r²) e^(iδ) / (1 − r² e^(2iδ))|² of the light, with r = (√ε − 1)/(√ε + 1) and δ = 2π √ε d/λ. The table gives it in %, for the mean permittivity.

| Wavelength (nm) | 50 nm | 200 nm | 1000 nm |
| --- | --- | --- | --- |
| 193 | 91.3 | 67.6 | 38.6 |
| 248 | 82.2 | 72.7 | 44.9 |
| 355 | 83.7 | 90.4 | 89.0 |
| 405 | 85.8 | 83.9 | 84.3 |
| 486 | 88.7 | 91.6 | 91.7 |
| 589 | 91.4 | 99.9 | 97.3 |
| 656 | 92.8 | 98.9 | 86.0 |
| 1064 | 96.9 | 85.7 | 95.2 |
| 1550 | 98.5 | 86.9 | 99.2 |
| 2500 | 99.4 | 92.6 | 94.5 |

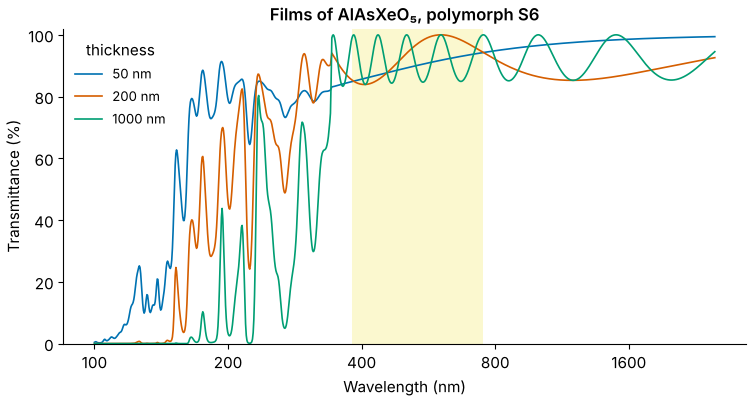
The transmittance of free-standing films of fine grains, with their interference fringes, moved up by 1.23 eV to HSE06's gap. Yellow marks the visible range.

#### Refractive index

Under the gap the principal indices are the roots of the tensor's eigenvalues, and the birefringence is the greatest less the least. The lattice's part, which lowers the index in the infrared, is left out.

| Wavelength (nm) | Least | Middle | Greatest | Mean | Birefringence |
| --- | --- | --- | --- | --- | --- |
| 355 | 1.529 | 1.529 | 1.582 | 1.546 | 0.053 |
| 405 | 1.513 | 1.513 | 1.563 | 1.530 | 0.050 |
| 486 | 1.502 | 1.502 | 1.549 | 1.518 | 0.047 |
| 589 | 1.495 | 1.495 | 1.541 | 1.510 | 0.046 |
| 656 | 1.492 | 1.492 | 1.537 | 1.507 | 0.046 |
| 1064 | 1.485 | 1.485 | 1.529 | 1.500 | 0.044 |
| 1550 | 1.483 | 1.483 | 1.527 | 1.497 | 0.044 |
| 2500 | 1.482 | 1.482 | 1.525 | 1.496 | 0.044 |
| 5000 | 1.481 | 1.481 | 1.525 | 1.496 | 0.043 |

The Abbe number is (n₅₈₉ − 1)/(n₄₈₆ − n₆₅₆) = 0.5100/0.01067 = 48. Infrared phonons and excitons, which are missing, would both lower it.

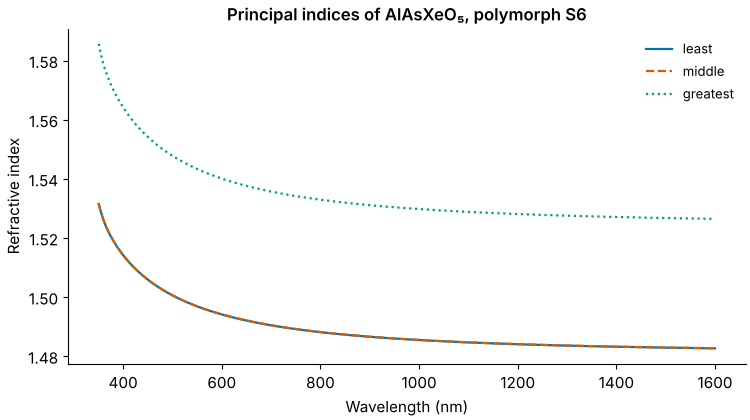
The three principal refractive indices where the crystal doesn't absorb by direct transitions, moved up by 1.23 eV to HSE06's gap. The lattice's part is left out.

Up to 2.73 eV the mean permittivity fits Sellmeier's form n² = 1.7048 + 0.5318 λ²/(λ² − 0.02653), with λ in µm, and misses by 4.2e-05 as a root mean square. From it come the group index, n − λ dn/dλ, and the dispersion of the group velocity, λ³/(2πc²) d²n/dλ². The lattice's part, which turns the dispersion negative in the infrared, is left out.

| Wavelength (nm) | Index | Group index | Dispersion (fs²/mm) |
| --- | --- | --- | --- |
| 486 | 1.518 | 1.568 | 149 |
| 589 | 1.510 | 1.542 | 109 |
| 656 | 1.507 | 1.532 | 93 |
| 1064 | 1.500 | 1.509 | 51 |
| 1550 | 1.498 | 1.502 | 33 |
| 2500 | 1.496 | 1.498 | 20 |

#### As a solar absorber

A film of thickness d with a mirror behind it absorbs the share 1 − exp(−2αd) of each energy in the standard spectrum AM1.5G (ASTM G173, 1000 W/m²), which gives its short-circuit current J. Its dark current is taken as the emission of a perfect absorber with its gap of 3.6345 eV, without spin–orbit coupling, at 300 K: J₀ = 2πq (kT)³ (x² + 2x + 2) exp(−x)/(h³c²) = 4.81e-55 mA/cm², with q the electron's charge and x the gap over kT. So a weak edge lowers the current, and isn't allowed to raise the open-circuit voltage, V = kT ln(J/J₀ + 1)/q. The efficiency is the greatest power on the diode's curve, J × V × the fill factor, over the sunlight's. All the sunlight above the gap would give 0.3 mA/cm² and 0.8%, which is Shockley and Queisser's limit. Defects, reflection and transport are left out.

| Thickness (nm) | J (mA/cm²) | Share of the light above the gap (%) | V (V) | Fill factor | Efficiency (%) |
| --- | --- | --- | --- | --- | --- |
| 50 | 0.01 | 4 | 3.115 | 0.952 | 0.0 |
| 100 | 0.02 | 8 | 3.132 | 0.952 | 0.1 |
| 200 | 0.04 | 15 | 3.148 | 0.953 | 0.1 |
| 500 | 0.08 | 32 | 3.168 | 0.953 | 0.2 |
| 1000 | 0.13 | 52 | 3.181 | 0.953 | 0.4 |
| 2000 | 0.19 | 74 | 3.190 | 0.953 | 0.6 |
| 5000 | 0.24 | 94 | 3.196 | 0.953 | 0.7 |

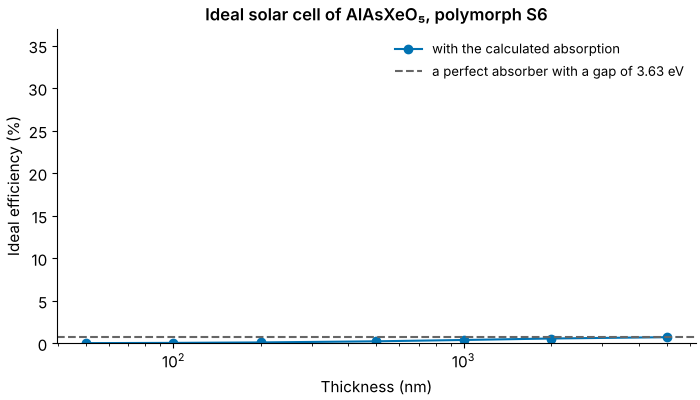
An ideal solar cell's efficiency against the film's thickness, with two passes of the light and a perfect absorber's dark current.

#### Error bars

Each value was found again from the coarser mesh's spectrum, and with the gap raised by its own error bar. Its error bar is the root of the sum of the two changes' squares. That covers the sampling of the Brillouin zone alone, and not along a₃, where both meshes have the same count. The last column has each value with r²SCAN+rVV10's own gap, and so shows how much it hangs on the functional. Neither covers excitons, local fields or the lattice's motion.

|  | Finer mesh | Coarser mesh | Gap raised by its error bar | ± | With no shift |
| --- | --- | --- | --- | --- | --- |
| Mean electronic permittivity after the shift | 2.237 | 2.241 | 2.236 | 0.005 | 2.377 |
| Least principal permittivity | 2.193 | 2.197 | 2.192 | 0.004 | 2.326 |
| Greatest principal permittivity | 2.324 | 2.325 | 2.323 | 0.001 | 2.479 |
| Mean index at 589 nm | 1.5100 | 1.5116 | 1.5097 | 0.0016 | 1.5674 |
| Birefringence at 589 nm without local fields | 0.0461 | 0.0448 | 0.0460 | 0.0012 | 0.0546 |
| Abbe number | 47.8 | 47.8 | 47.9 | 0.1 | – |
| Energy at which absorption first reaches 1 per µm (eV) | 3.931 | 3.933 | 3.938 | 0.008 | 3.215 |
| Absorption 0.5 eV above the least direct gap (1/µm) | 0.30 | 0.30 | 0.30 | 0.00 | 0.21 |
| Absorption 1 eV above the least direct gap (1/µm) | 2.86 | 1.74 | 2.87 | 1.12 | 2.08 |
| Ideal solar efficiency of a 500 nm film (%) | 0.25 | 0.24 | 0.23 | 0.02 | 4.99 |
| Ideal solar efficiency of a 2 µm film (%) | 0.57 | 0.56 | 0.54 | 0.03 | 10.53 |
| Solar limit of a perfect absorber with the same gap (%) | 0.77 | 0.77 | 0.74 | 0.03 | 14.49 |
| Reflectance at 589 nm (%) | 4.13 | 4.15 | 4.13 | 0.02 | 4.89 |

The error bar of HSE06's gaps is the 0.0087 eV between its two meshes, and covers the mesh alone.

#### Limits

The shift rests on HSE06. Another hybrid can give another gap, which the error bars don't cover.

Local fields differ between the axes, so they can change the birefringence by far more than its error bar here. A self-consistent response to a field includes them, and this spectrum doesn't.

Gaussians at a few k-points give the absorption just above the edge as separate bumps, and what they spill under the least direct gap is cut from ε₂ but kept in ε₁. So the onset and any thin film's efficiency are rough.

Transitions within an open shell (d–d or f–f), which are weak but can set a crystal's colour, aren't described by independent electrons. Nor are the multiplets and the pull of a hole left in such a shell, so an edge that starts on one is rough.



Further known sources of error: the limited number of empty bands; the electrons' incomplete convergence.

## Carrier masses of AlAsXeO5 (S6)

The bands are VASP's, in r²SCAN, with a Hubbard U where the polymorph has one.

The values are those of state S6, which stands for the polymorph.

### The bands

The cell, in Å, is the one relaxed in r²SCAN+rVV10, with 64 atoms. Tensors below are in its Cartesian frame, directions in square brackets are the nearest short multiples of its vectors, within 8°, and k-points are fractions of its reciprocal vectors.

```
    5.5370     0.0001     0.0006
   -0.0005     9.5900     0.0000
   -2.7640    -1.5877    25.3008
```

The density was found in r²SCAN without spin–orbit coupling, in VASP, with plane waves to 500 eV on a 5×3×2 mesh. rVV10, which serves the forces, is left out. No Hubbard term is added. The moments were started opposed, as in the lowest of the calculated orders, and the cell ended with 0.0 μB. That state is kept at every temperature.

VASP printed these iterations, with the energy, its change and the residuals:

```
       N       E                     dE             d eps       ncg     rms          rms(c)
DAV:   1     0.813857081343E+04    0.81386E+04   -0.15661E+05 32160   0.431E+03
DAV:   2     0.153376625680E+04   -0.66048E+04   -0.60940E+04 22860   0.144E+03
DAV:   3    -0.578894979927E+03   -0.21127E+04   -0.20045E+04 24195   0.357E+02
DAV:   4    -0.858500329266E+03   -0.27961E+03   -0.27413E+03 24285   0.149E+02
DAV:   5    -0.873727693562E+03   -0.15227E+02   -0.15070E+02 26670   0.419E+01
DAV:   6    -0.874268825143E+03   -0.54113E+00   -0.53885E+00 26895   0.763E+00    0.505E+01
DAV:   7    -0.719600701290E+03    0.15467E+03   -0.30479E+01 31215   0.312E+01    0.345E+01
DAV:   8    -0.705233945899E+03    0.14367E+02   -0.13134E+02 31590   0.448E+01    0.172E+01
DAV:   9    -0.705320959503E+03   -0.87014E-01   -0.99854E+00 26115   0.116E+01    0.123E+01
DAV:  10    -0.705465064906E+03   -0.14411E+00   -0.17195E+00 30960   0.667E+00    0.716E+00
DAV:  11    -0.705812734032E+03   -0.34767E+00   -0.93738E-01 26865   0.382E+00    0.139E+00
DAV:  12    -0.705834061243E+03   -0.21327E-01   -0.12529E-01 24615   0.135E+00    0.750E-01
DAV:  13    -0.705837728944E+03   -0.36677E-02   -0.29071E-02 29430   0.583E-01    0.344E-01
DAV:  14    -0.705839315113E+03   -0.15862E-02   -0.66770E-03 28800   0.299E-01    0.206E-01
DAV:  15    -0.705840907136E+03   -0.15920E-02   -0.28567E-03 23685   0.197E-01    0.839E-02
DAV:  16    -0.705840981206E+03   -0.74070E-04   -0.46025E-04 18885   0.106E-01    0.514E-02
DAV:  17    -0.705841039737E+03   -0.58531E-04   -0.37023E-04 17070   0.637E-02    0.225E-02
DAV:  18    -0.705841060402E+03   -0.20665E-04   -0.12182E-04 15570   0.349E-02    0.195E-02
DAV:  19    -0.705841135152E+03   -0.74750E-04   -0.10881E-04 13980   0.394E-02    0.133E-02
DAV:  20    -0.705841207655E+03   -0.72502E-04   -0.13796E-04 15735   0.483E-02    0.106E-02
DAV:  21    -0.705841230386E+03   -0.22731E-04   -0.82727E-05 13830   0.301E-02    0.919E-03
DAV:  22    -0.705841220459E+03    0.99270E-05   -0.46555E-05 13635   0.217E-02
   1 F= -.70584122E+03 E0= -.70584122E+03  d E =-.397628E-31  mag=     0.0000
```

Transport needs the bands' slopes within a few kT of each edge, which a uniform mesh smooths over where a valley is narrow. So the levels were found on an 8×4×2 mesh. No band bends sharply enough near an edge to need a finer spacing there. The mesh has 36 distinct k-points. 88 valence and 8 conduction levels come within 1.2 eV of the edges, and BoltzTraP2 fitted each by a Fourier series that reaches 93 Å in real space. The density, the levels and the fit took 10062 s on 60 CPUs (Intel Xeon).

These are the levels in eV that VASP returned at those k-points, beginning with the nearest to either edge. V1 is the highest valence level and C1 the lowest conduction level.

| k | V3 | V2 | V1 | C1 | C2 | C3 |
| --- | --- | --- | --- | --- | --- | --- |
| (0.5, 0.5, 0) | −1.9593 | −1.9591 | −1.9591 | 0.4469 | 0.4477 | 0.4479 |
| (0.5, 0.5, 0.5) | −1.9593 | −1.9592 | −1.9591 | 0.4469 | 0.4477 | 0.4479 |
| (0.125, 0.5, 0) | −1.9481 | −1.9437 | −1.9437 | 0.4680 | 0.4687 | 0.4690 |
| (0.125, 0.5, 0.5) | −1.9481 | −1.9437 | −1.9437 | 0.4680 | 0.4688 | 0.4690 |
| (0.5, 0.25, 0) | −1.9559 | −1.9555 | −1.9554 | 0.4482 | 0.4491 | 0.4491 |
| (0.5, 0.25, 0.5) | −1.9559 | −1.9555 | −1.9554 | 0.4482 | 0.4491 | 0.4491 |
| (0, 0.5, 0.5) | −1.9509 | −1.9459 | −1.9458 | 0.4659 | 0.4666 | 0.4669 |
| (0, 0.5, 0) | −1.9509 | −1.9459 | −1.9459 | 0.4659 | 0.4666 | 0.4669 |
| (0.5, 0, 0) | −1.9493 | −1.9492 | −1.9492 | 0.4494 | 0.4502 | 0.4503 |
| (0.5, 0, 0.5) | −1.9493 | −1.9492 | −1.9492 | 0.4494 | 0.4503 | 0.4503 |
| (0.375, 0, 0) | −1.9509 | −1.9460 | −1.9460 | 0.4557 | 0.4563 | 0.4572 |
| (0.375, 0, 0.5) | −1.9509 | −1.9460 | −1.9460 | 0.4557 | 0.4563 | 0.4572 |
| (0.25, 0, 0.5) | −1.9520 | −1.9476 | −1.9475 | 0.4718 | 0.4723 | 0.4724 |
| (0.25, 0, 0) | −1.9520 | −1.9476 | −1.9476 | 0.4718 | 0.4723 | 0.4724 |
| (0.25, 0.5, 0) | −1.9510 | −1.9477 | −1.9477 | 0.4706 | 0.4714 | 0.4716 |
| (0.25, 0.5, 0.5) | −1.9510 | −1.9477 | −1.9477 | 0.4706 | 0.4714 | 0.4715 |
| (0.25, 0.25, 0) | −1.9510 | −1.9479 | −1.9479 | 0.4709 | 0.4714 | 0.4722 |
| (0.25, 0.25, 0.5) | −1.9510 | −1.9479 | −1.9479 | 0.4709 | 0.4715 | 0.4722 |
| (0.25, −0.25, 0) | −1.9507 | −1.9479 | −1.9479 | 0.4709 | 0.4716 | 0.4723 |
| (0.25, −0.25, 0.5) | −1.9507 | −1.9479 | −1.9479 | 0.4709 | 0.4715 | 0.4723 |
| (0.375, 0.5, 0) | −1.9614 | −1.9596 | −1.9596 | 0.4539 | 0.4547 | 0.4548 |
| (0.375, 0.5, 0.5) | −1.9614 | −1.9596 | −1.9596 | 0.4539 | 0.4547 | 0.4548 |
| (0.375, 0.25, 0) | −1.9558 | −1.9521 | −1.9521 | 0.4548 | 0.4554 | 0.4561 |
| (0.375, 0.25, 0.5) | −1.9558 | −1.9521 | −1.9521 | 0.4548 | 0.4554 | 0.4560 |
| (0.375, −0.25, 0) | −1.9559 | −1.9518 | −1.9518 | 0.4548 | 0.4554 | 0.4560 |
| (0.375, −0.25, 0.5) | −1.9559 | −1.9518 | −1.9518 | 0.4548 | 0.4554 | 0.4560 |
| (0.125, 0.25, 0) | −1.9563 | −1.9529 | −1.9529 | 0.4680 | 0.4686 | 0.4693 |
| (0.125, 0.25, 0.5) | −1.9563 | −1.9529 | −1.9529 | 0.4680 | 0.4686 | 0.4693 |
| (0.125, −0.25, 0) | −1.9561 | −1.9529 | −1.9529 | 0.4680 | 0.4686 | 0.4693 |
| (0.125, −0.25, 0.5) | −1.9561 | −1.9529 | −1.9529 | 0.4680 | 0.4686 | 0.4694 |
| (0.125, 0, 0) | −1.9655 | −1.9563 | −1.9563 | 0.4680 | 0.4686 | 0.4695 |
| (0.125, 0, 0.5) | −1.9657 | −1.9563 | −1.9563 | 0.4680 | 0.4686 | 0.4695 |
| (0, 0.25, 0) | −1.9637 | −1.9601 | −1.9600 | 0.4659 | 0.4665 | 0.4672 |
| (0, 0, 0) | −1.9818 | −1.9601 | −1.9601 | 0.4659 | 0.4665 | 0.4674 |
| (0, 0, 0.5) | −1.9822 | −1.9601 | −1.9601 | 0.4660 | 0.4665 | 0.4676 |
| (0, 0.25, 0.5) | −1.9638 | −1.9601 | −1.9601 | 0.4659 | 0.4665 | 0.4672 |

BoltzTraP2 returned −1.9434 eV for the valence band's top and 0.4469 eV for the conduction band's bottom. Their difference is a gap of 2.390 eV, against 2.384 eV in the run that relaxed the cell, which had rVV10 and other settings. The gap is left as it is, with no hybrid's correction.

A series can swing between its points, so 40 further k-points beside the edges were calculated and kept out of the fit:

| k | V1 calculated | V1 fitted | C1 calculated | C1 fitted |
| --- | --- | --- | --- | --- |
| (0.009, 0.493, 0.021) | −1.9459 | −1.9459 | 0.4659 | 0.4659 |
| (0.006, −0.461, −0.056) | −1.9462 | −1.9465 | 0.4659 | 0.4659 |
| (−0.024, −0.476, 0.141) | −1.9459 | −1.9461 | 0.4660 | 0.4659 |
| (−0.044, −0.398, −0.113) | −1.9478 | −1.9491 | 0.4662 | 0.4660 |
| (0.009, 0.493, −0.479) | −1.9458 | −1.9458 | 0.4659 | 0.4659 |
| (0.006, −0.461, 0.444) | −1.9462 | −1.9464 | 0.4659 | 0.4659 |
| (−0.024, −0.476, −0.359) | −1.9459 | −1.9460 | 0.4660 | 0.4659 |
| (−0.044, −0.398, 0.387) | −1.9478 | −1.9491 | 0.4662 | 0.4660 |
| (0.134, 0.493, 0.021) | −1.9436 | −1.9436 | 0.4683 | 0.4684 |
| (0.131, −0.461, −0.056) | −1.9439 | −1.9440 | 0.4682 | 0.4683 |
| (0.101, −0.476, 0.141) | −1.9443 | −1.9444 | 0.4673 | 0.4670 |
| (0.081, −0.398, −0.113) | −1.9468 | −1.9478 | 0.4668 | 0.4665 |
| (0.134, 0.493, −0.479) | −1.9436 | −1.9436 | 0.4683 | 0.4684 |
| (0.131, −0.461, 0.444) | −1.9439 | −1.9440 | 0.4682 | 0.4683 |
| (0.101, −0.476, −0.359) | −1.9443 | −1.9444 | 0.4673 | 0.4670 |
| (0.081, −0.398, 0.387) | −1.9468 | −1.9478 | 0.4668 | 0.4665 |
| (0.384, −0.007, 0.021) | −1.9463 | −1.9462 | 0.4549 | 0.4547 |
| (0.381, 0.039, −0.056) | −1.9465 | −1.9464 | 0.4550 | 0.4549 |
| (0.351, 0.024, 0.141) | −1.9456 | −1.9456 | 0.4582 | 0.4590 |
| (0.331, 0.102, −0.113) | −1.9467 | −1.9463 | 0.4604 | 0.4619 |
| (−0.491, −0.007, 0.021) | −1.9490 | −1.9492 | 0.4494 | 0.4494 |
| (−0.494, 0.039, −0.056) | −1.9494 | −1.9494 | 0.4493 | 0.4493 |
| (0.476, 0.024, 0.141) | −1.9488 | −1.9491 | 0.4496 | 0.4495 |
| (0.456, 0.102, −0.113) | −1.9500 | −1.9500 | 0.4500 | 0.4497 |
| (−0.491, 0.243, 0.021) | −1.9549 | −1.9551 | 0.4482 | 0.4483 |
| (−0.494, 0.289, −0.056) | −1.9564 | −1.9566 | 0.4479 | 0.4479 |
| (0.476, 0.274, 0.141) | −1.9555 | −1.9561 | 0.4483 | 0.4482 |
| (0.456, 0.352, −0.113) | −1.9566 | −1.9581 | 0.4484 | 0.4480 |
| (−0.491, 0.243, −0.479) | −1.9549 | −1.9551 | 0.4483 | 0.4483 |
| (−0.494, 0.289, 0.444) | −1.9564 | −1.9566 | 0.4479 | 0.4479 |
| (0.476, 0.274, −0.359) | −1.9555 | −1.9561 | 0.4483 | 0.4482 |
| (0.456, 0.352, 0.387) | −1.9566 | −1.9581 | 0.4483 | 0.4480 |
| (−0.491, 0.493, 0.021) | −1.9591 | −1.9591 | 0.4470 | 0.4469 |
| (−0.494, −0.461, −0.056) | −1.9591 | −1.9591 | 0.4470 | 0.4469 |
| (0.476, −0.476, 0.141) | −1.9590 | −1.9593 | 0.4472 | 0.4471 |
| (0.456, −0.398, −0.113) | −1.9574 | −1.9589 | 0.4481 | 0.4478 |
| (−0.491, 0.493, −0.479) | −1.9591 | −1.9591 | 0.4470 | 0.4469 |
| (−0.494, −0.461, 0.444) | −1.9591 | −1.9591 | 0.4470 | 0.4469 |
| (0.476, −0.476, −0.359) | −1.9590 | −1.9593 | 0.4472 | 0.4471 |
| (0.456, −0.398, 0.387) | −1.9574 | −1.9589 | 0.4481 | 0.4478 |

Over all the bands, weighted by how near each level is to its edge, the root mean square miss is 2.0 meV. The series doesn't overshoot the calculated edges.

### Valleys and band edges

A valley is a minimum of a band's distance from the gap. Minima with a barrier of under 15 meV between them count as one valley, which is placed at a point of symmetry if it holds one, and its depth is that of its lowest point. These lie within 0.3 eV of their edge. Copies are those that symmetry makes, less any that are joined in that way, and more copies or bands hold more carriers at the same energy. Each band here holds one electron to a cell, since the two spins are counted apart.

| Carriers | k | Depth (eV) | Copies | Bands |
| --- | --- | --- | --- | --- |
| holes | (0, 0.5, 0) | 0.000 | 1 | 1 |
| holes | (0, 0.5, 0.5) | 0.000 | 1 | 1 |
| holes | (0.5, 0, 0) | 0.004 | 1 | 2 |
| holes | (0.5, 0, 0) | 0.031 | 1 | 2 |
| holes | (0.5, 0, 0.5) | 0.036 | 1 | 2 |
| holes | (−0.361, 0, 0.5) | 0.058 | 2 | 2 |
| holes | (0.5, 0.5, 0.5) | 0.089 | 1 | 1 |
| holes | (0.5, 0.5, 0) | 0.089 | 1 | 1 |
| holes | (0.5, 0.5, 0.5) | 0.233 | 1 | 6 |
| holes | (0.5, 0.5, 0) | 0.246 | 1 | 2 |
| electrons | (0.5, 0.5, 0.5) | 0.000 | 1 | 3 |
| electrons | (0.5, 0.5, 0) | 0.001 | 1 | 1 |
| electrons | (0.5, 0, 0) | 0.025 | 1 | 4 |

The highest valence band is 0.02 eV wide among the calculated points, and the lowest conduction band 0.02 eV.

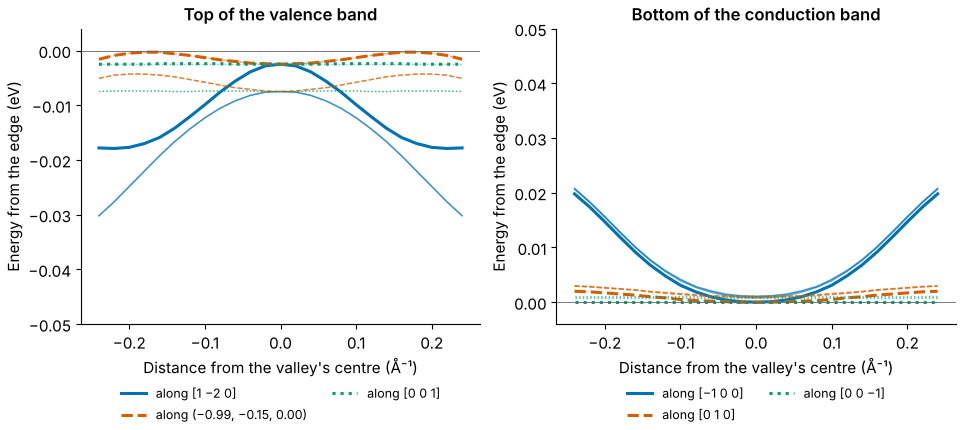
The interpolated bands of AlAsXeO5 (S6) near each edge, in r²SCAN, along the three principal axes of that side's conductivity. Thick lines are the band at the edge, and thin ones any of the next three that come into view. The two panels have their own scales.

The band at the holes' edge, in eV from that edge, through k = (0, 0.5, 0):

| Distance (Å⁻¹) | Along [1 −2 0] | Along (−0.99, −0.15, 0.00) | Along [0 0 1] |
| --- | --- | --- | --- |
| −0.24 | −0.0178 | −0.0016 | −0.0025 |
| −0.22 | −0.0179 | −0.0009 | −0.0025 |
| −0.20 | −0.0177 | −0.0005 | −0.0025 |
| −0.18 | −0.0170 | −0.0003 | −0.0025 |
| −0.16 | −0.0159 | −0.0003 | −0.0024 |
| −0.14 | −0.0142 | −0.0006 | −0.0024 |
| −0.12 | −0.0121 | −0.0009 | −0.0024 |
| −0.10 | −0.0099 | −0.0013 | −0.0024 |
| −0.08 | −0.0076 | −0.0017 | −0.0024 |
| −0.06 | −0.0056 | −0.0020 | −0.0025 |
| −0.04 | −0.0039 | −0.0023 | −0.0025 |
| −0.02 | −0.0028 | −0.0024 | −0.0025 |
| 0.00 | −0.0025 | −0.0025 | −0.0025 |
| 0.02 | −0.0028 | −0.0024 | −0.0025 |
| 0.04 | −0.0039 | −0.0023 | −0.0025 |
| 0.06 | −0.0056 | −0.0020 | −0.0025 |
| 0.08 | −0.0076 | −0.0017 | −0.0024 |
| 0.10 | −0.0099 | −0.0013 | −0.0024 |
| 0.12 | −0.0121 | −0.0009 | −0.0024 |
| 0.14 | −0.0142 | −0.0006 | −0.0024 |
| 0.16 | −0.0159 | −0.0003 | −0.0024 |
| 0.18 | −0.0170 | −0.0003 | −0.0025 |
| 0.20 | −0.0177 | −0.0005 | −0.0025 |
| 0.22 | −0.0179 | −0.0009 | −0.0025 |
| 0.24 | −0.0178 | −0.0016 | −0.0025 |

Its rise is its mean move away from the gap at ±0.04 Å⁻¹, and a parabola has m/mₑ = 3.81 eV Å² × k² over that rise. These masses are the fitted series' at this one point, and the next section's average over all the warm carriers. A rise that is smaller than the fit's miss of 2.0 meV gives only a rough one.

| Along | Rise (meV) | Mass (mₑ) |
| --- | --- | --- |
| [1 −2 0] | 1.40 | 4.4 |
| (−0.99, −0.15, 0.00) | −0.20 | flat |
| [0 0 1] | 0.00 | flat |

The band at the electrons' edge, in eV from that edge, through k = (0.5, 0.5, 0.5):

| Distance (Å⁻¹) | Along [−1 0 0] | Along [0 1 0] | Along [0 0 −1] |
| --- | --- | --- | --- |
| −0.24 | 0.0198 | 0.0020 | 0.0000 |
| −0.22 | 0.0174 | 0.0019 | 0.0000 |
| −0.20 | 0.0147 | 0.0017 | 0.0000 |
| −0.18 | 0.0119 | 0.0015 | 0.0000 |
| −0.16 | 0.0092 | 0.0013 | 0.0000 |
| −0.14 | 0.0068 | 0.0010 | 0.0000 |
| −0.12 | 0.0048 | 0.0008 | 0.0000 |
| −0.10 | 0.0031 | 0.0005 | 0.0000 |
| −0.08 | 0.0019 | 0.0003 | 0.0000 |
| −0.06 | 0.0010 | 0.0002 | 0.0000 |
| −0.04 | 0.0004 | 0.0001 | 0.0000 |
| −0.02 | 0.0001 | 0.0000 | 0.0000 |
| 0.00 | 0.0000 | 0.0000 | 0.0000 |
| 0.02 | 0.0001 | 0.0000 | 0.0000 |
| 0.04 | 0.0004 | 0.0001 | 0.0000 |
| 0.06 | 0.0010 | 0.0002 | 0.0000 |
| 0.08 | 0.0019 | 0.0003 | 0.0000 |
| 0.10 | 0.0031 | 0.0005 | 0.0000 |
| 0.12 | 0.0048 | 0.0008 | 0.0000 |
| 0.14 | 0.0068 | 0.0010 | 0.0000 |
| 0.16 | 0.0092 | 0.0013 | 0.0000 |
| 0.18 | 0.0119 | 0.0015 | 0.0000 |
| 0.20 | 0.0147 | 0.0017 | 0.0000 |
| 0.22 | 0.0174 | 0.0019 | 0.0000 |
| 0.24 | 0.0198 | 0.0020 | 0.0000 |

Its rises and masses are found in the same way. A rise that is smaller than the fit's miss gives only a rough mass.

| Along | Rise (meV) | Mass (mₑ) |
| --- | --- | --- |
| [−1 0 0] | 0.40 | 15 |
| [0 1 0] | 0.10 | flat |
| [0 0 −1] | 0.00 | flat |

### Effective masses

The mass that counts for conduction averages over every valley and band that the carriers occupy. With one time τ between collisions, σ = ne²τ/m, so the calculated σ/τ and n give the tensor 1/m without any knowledge of τ.

For holes at 300 K, BoltzTraP2 returned these densities and conductivities, with σ/τ in 10¹⁶ S/(m s):

| Fermi level into the band (eV) | Holes per cm³ | xx | xy | xz | yy | yz | zz |
| --- | --- | --- | --- | --- | --- | --- | --- |
| −0.320 | 1.07×10¹⁶ | 0.0005 | 0.0000 | 0.0000 | 0.0005 | 0.0000 | 0.0000 |
| −0.300 | 2.32×10¹⁶ | 0.0011 | 0.0000 | 0.0000 | 0.0011 | 0.0000 | 0.0000 |
| −0.280 | 5.04×10¹⁶ | 0.0023 | 0.0000 | 0.0000 | 0.0025 | 0.0000 | 0.0000 |
| −0.260 | 1.09×10¹⁷ | 0.0051 | 0.0000 | 0.0000 | 0.0054 | 0.0000 | 0.0000 |
| −0.240 | 2.37×10¹⁷ | 0.0110 | −0.0001 | 0.0000 | 0.0117 | 0.0000 | 0.0000 |
| −0.220 | 5.13×10¹⁷ | 0.0239 | −0.0002 | 0.0000 | 0.0253 | 0.0000 | 0.0000 |
| −0.200 | 1.11×10¹⁸ | 0.0518 | −0.0005 | 0.0000 | 0.0549 | 0.0000 | 0.0000 |
| −0.180 | 2.41×10¹⁸ | 0.1122 | −0.0010 | 0.0000 | 0.1189 | 0.0000 | 0.0000 |
| −0.160 | 5.22×10¹⁸ | 0.2429 | −0.0022 | 0.0000 | 0.2576 | 0.0000 | 0.0000 |
| −0.140 | 1.13×10¹⁹ | 0.5257 | −0.0048 | 0.0001 | 0.5573 | 0.0000 | 0.0001 |
| −0.120 | 2.44×10¹⁹ | 1.1353 | −0.0103 | 0.0001 | 1.2035 | 0.0000 | 0.0002 |
| −0.100 | 5.25×10¹⁹ | 2.4414 | −0.0221 | 0.0003 | 2.5878 | 0.0000 | 0.0003 |

Between those rows, the 1.0×10¹⁷ holes per cm³ of a net doping of 10¹⁷ have this σ/τ, in the same unit:

```
    0.004657    -0.000042     0.000001
   -0.000042     0.004937     0.000000
    0.000001     0.000000     0.000001
```

Dividing by ne²/mₑ = 0.2818, also in that unit, gives 1/m in 1/mₑ:

```
    0.01653    -0.00015     0.00000
   -0.00015     0.01752     0.00000
    0.00000     0.00000     0.00000
```

Its principal masses are over 30 along [−1 2 0], over 30 along (0.99, 0.15, 0.00) and over 30 along [0 0 1]. The conductivity mass of grains side by side is their harmonic mean, 88.1 mₑ, which says only that the band is flat and its carriers are localised. The Fermi level lies 0.262 eV from the edge, inside the gap, where one parabolic band of free electrons would hold 9.86×10¹⁴ per cm³. The density-of-states mass is therefore (1.00×10¹⁷/9.86×10¹⁴)^(2/3) = 21.8 mₑ.

With four different tenths of the k-points left out of the fit, though never the two at the edges, the conductivity mass is 91.21, 90.41, 88.04 and 88.84. Its largest change, 3.1 mₑ, is taken as the error from the sampling.

For electrons at 300 K, BoltzTraP2 returned these densities and conductivities, with σ/τ in 10¹⁶ S/(m s):

| Fermi level into the band (eV) | Electrons per cm³ | xx | xy | xz | yy | yz | zz |
| --- | --- | --- | --- | --- | --- | --- | --- |
| −0.320 | 1.02×10¹⁶ | 0.0007 | 0.0000 | 0.0000 | 0.0000 | 0.0000 | 0.0000 |
| −0.300 | 2.22×10¹⁶ | 0.0014 | 0.0000 | 0.0000 | 0.0000 | 0.0000 | 0.0000 |
| −0.280 | 4.81×10¹⁶ | 0.0031 | 0.0000 | 0.0000 | 0.0000 | 0.0000 | 0.0000 |
| −0.260 | 1.04×10¹⁷ | 0.0067 | 0.0000 | 0.0000 | 0.0000 | 0.0000 | 0.0000 |
| −0.240 | 2.26×10¹⁷ | 0.0146 | 0.0000 | 0.0000 | 0.0001 | 0.0000 | 0.0000 |
| −0.220 | 4.90×10¹⁷ | 0.0317 | 0.0000 | 0.0000 | 0.0002 | 0.0000 | 0.0000 |
| −0.200 | 1.06×10¹⁸ | 0.0687 | 0.0000 | 0.0000 | 0.0004 | 0.0000 | 0.0000 |
| −0.180 | 2.30×10¹⁸ | 0.1488 | 0.0000 | 0.0000 | 0.0008 | 0.0000 | 0.0000 |
| −0.160 | 4.99×10¹⁸ | 0.3222 | 0.0000 | 0.0000 | 0.0018 | 0.0000 | 0.0000 |
| −0.140 | 1.08×10¹⁹ | 0.6967 | 0.0000 | 0.0001 | 0.0038 | 0.0000 | 0.0000 |
| −0.120 | 2.33×10¹⁹ | 1.5024 | 0.0000 | 0.0002 | 0.0081 | 0.0000 | 0.0001 |
| −0.100 | 5.03×10¹⁹ | 3.2204 | −0.0001 | 0.0004 | 0.0174 | 0.0000 | 0.0001 |

Between those rows, the 1.0×10¹⁷ electrons per cm³ of a net doping of 10¹⁷ have this σ/τ, in the same unit:

```
    0.006470     0.000000     0.000001
    0.000000     0.000035     0.000000
    0.000001     0.000000     0.000000
```

Dividing by ne²/mₑ = 0.2818, also in that unit, gives 1/m in 1/mₑ:

```
    0.02296     0.00000     0.00000
    0.00000     0.00012     0.00000
    0.00000     0.00000     0.00000
```

Its principal masses are over 30 along [1 0 0], over 30 along [0 1 0] and over 30 along [0 0 1]. The conductivity mass of grains side by side is their harmonic mean, 130 mₑ, which says only that the band is flat and its carriers are localised. The Fermi level lies 0.261 eV from the edge, inside the gap, where one parabolic band of free electrons would hold 1.02×10¹⁵ per cm³. The density-of-states mass is therefore (1.00×10¹⁷/1.02×10¹⁵)^(2/3) = 21.3 mₑ.

With four different tenths of the k-points left out of the fit, though never the two at the edges, the conductivity mass is 130.3, 131.5, 129.5 and 129.1. Its largest change, 1.6 mₑ, is taken as the error from the sampling. BoltzTraP2's four fits and sums, for both carriers, took 28 s on 4 CPUs (AMD EPYC).

Hotter carriers reach further from the edge, where a band is no longer a parabola and other valleys begin:

| Carriers | T (K) | Lightest | Middle | Heaviest | Conductivity mass | Density-of-states mass |
| --- | --- | --- | --- | --- | --- | --- |
| holes | 300 | over 30 | over 30 | over 30 | over 30 | 21.8 |
| holes | 600 | over 30 | over 30 | over 30 | over 30 | 14.6 |
| holes | 900 | over 30 | over 30 | over 30 | over 30 | 11.7 |
| electrons | 300 | over 30 | over 30 | over 30 | over 30 | 21.3 |
| electrons | 600 | over 30 | over 30 | over 30 | over 30 | 14.0 |
| electrons | 900 | over 30 | over 30 | over 30 | over 30 | 10.3 |

### The undoped crystal

A band holds carriers as N = 2(m kT/2πħ²)^(3/2) levels at its edge would, with m the density-of-states mass above. Heat then excites nᵢ = √(N_c N_v) exp(−E_g/2kT) of each kind. The gap is 2.390 eV, as these bands have it, with no hybrid's correction, which may make nᵢ too high, and is kept at its value for atoms at rest.

| T (K) | N_c (per cm³) | N_v (per cm³) | E_g/2kT | nᵢ (per cm³) | Fermi level above the valence top (eV) |
| --- | --- | --- | --- | --- | --- |
| 300 | 2.46×10²¹ | 2.55×10²¹ | 46.23 | 20.9 | 1.196 |
| 600 | 3.73×10²¹ | 3.98×10²¹ | 23.12 | 3.52×10¹¹ | 1.197 |
| 900 | 4.33×10²¹ | 5.21×10²¹ | 15.41 | 9.64×10¹⁴ | 1.202 |

### Limits

A mass's error bar is its largest change when a tenth of the k-points is left out of the fit. That covers the sampling alone, and not the functional or the model. Spin–orbit coupling is left out of S6, though heavy elements make up much of a band edge in the run that relaxed the cell, so that side's mass is uncertain. Any open shell's filling is the one in which the run settled, and wasn't compared with others. No Boltzmann mobility is given. Moments that heat has disordered would scatter the carriers and change their bands, which this calculation leaves out. Whether the crystal can be doped is a question for its defects.

## Thermoelectric transport in AlAsXeO5 (S6)

The bands are VASP's, in r²SCAN, with a Hubbard U where the polymorph has one.

The values are those of state S6, which stands for the polymorph. The bands, and any rates of scattering, are those of the calculation of the carriers.

### From the bands alone

The Seebeck coefficient S is the mean entropy that a carrier takes with it, over its charge. It depends on how the time between collisions changes with energy, and not on its size, so with few carriers, all of one kind, the bands nearly settle it. Rigid bands are filled to each doping. Two simple models show how much it hangs on the scattering: one time for all carriers, and a rate in proportion to the density of states, as sound waves give. σ/τ is the conductivity for each second of that one time. A mean S is tr(σS)/tr σ, in which each direction counts by its conductivity, so off-diagonal terms can put it outside the three entries shown. The second model's rate can turn the sign of S, which is that model's doing and no prediction. Where heat excites about as many carriers as the doping gives, electrons and holes cancel in S, which then hangs on the gap and on the ratio of their times.

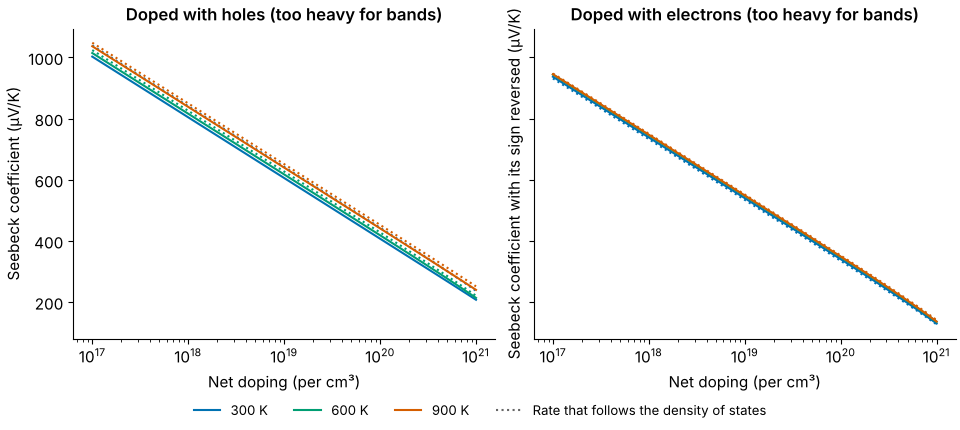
The Seebeck coefficient of AlAsXeO5 (S6) from its bands alone, for grains side by side. Solid lines give every carrier the same time between collisions, and dotted ones a rate of scattering in proportion to the density of states. Where the carriers are too heavy for bands, the values are only formal.

With holes, which are too heavy for band transport, so that these are formal values, BoltzTraP2's sums give the following, with S in μV/K:

| T (K) | Net doping per cm³ | Fermi level into the band (eV) | S xx | S yy | S zz | Mean S | Mean S in the second model | σ/τ (S/(m s)) |
| --- | --- | --- | --- | --- | --- | --- | --- | --- |
| 300 | 10¹⁷ | −0.262 | +1007 | +999 | +1037 | +1003 | +1039 | 3.20×10¹³ |
| 300 | 3×10¹⁷ | −0.234 | +913 | +904 | +942 | +908 | +944 | 9.59×10¹³ |
| 300 | 10¹⁸ | −0.203 | +809 | +800 | +838 | +804 | +841 | 3.20×10¹⁴ |
| 300 | 3×10¹⁸ | −0.174 | +714 | +705 | +743 | +710 | +746 | 9.59×10¹⁴ |
| 300 | 10¹⁹ | −0.143 | +610 | +602 | +640 | +606 | +642 | 3.20×10¹⁵ |
| 300 | 3×10¹⁹ | −0.115 | +516 | +507 | +545 | +511 | +547 | 9.58×10¹⁵ |
| 300 | 10²⁰ | −0.083 | +412 | +403 | +441 | +407 | +443 | 3.18×10¹⁶ |
| 300 | 3×10²⁰ | −0.053 | +318 | +308 | +344 | +313 | +347 | 9.47×10¹⁶ |
| 300 | 10²¹ | −0.017 | +214 | +202 | +235 | +208 | +237 | 3.09×10¹⁷ |
| 600 | 10¹⁷ | −0.548 | +1021 | +1008 | +1213 | +1015 | +1024 | 2.61×10¹³ |
| 600 | 3×10¹⁷ | −0.491 | +926 | +914 | +1118 | +920 | +929 | 7.83×10¹³ |
| 600 | 10¹⁸ | −0.429 | +822 | +810 | +1014 | +816 | +826 | 2.61×10¹⁴ |
| 600 | 3×10¹⁸ | −0.372 | +728 | +715 | +920 | +721 | +731 | 7.83×10¹⁴ |
| 600 | 10¹⁹ | −0.309 | +624 | +611 | +816 | +618 | +627 | 2.61×10¹⁵ |
| 600 | 3×10¹⁹ | −0.252 | +529 | +517 | +722 | +523 | +532 | 7.83×10¹⁵ |
| 600 | 10²⁰ | −0.190 | +425 | +412 | +618 | +419 | +428 | 2.60×10¹⁶ |
| 600 | 3×10²⁰ | −0.131 | +329 | +316 | +525 | +323 | +331 | 7.75×10¹⁶ |
| 600 | 10²¹ | −0.063 | +220 | +207 | +428 | +214 | +221 | 2.51×10¹⁷ |
| 900 | 10¹⁷ | −0.842 | +1041 | +1032 | +1252 | +1037 | +1048 | 2.12×10¹³ |
| 900 | 3×10¹⁷ | −0.757 | +947 | +937 | +1157 | +942 | +954 | 6.35×10¹³ |
| 900 | 10¹⁸ | −0.664 | +843 | +833 | +1054 | +838 | +850 | 2.12×10¹⁴ |
| 900 | 3×10¹⁸ | −0.578 | +748 | +739 | +959 | +744 | +755 | 6.35×10¹⁴ |
| 900 | 10¹⁹ | −0.485 | +644 | +635 | +855 | +640 | +651 | 2.11×10¹⁵ |
| 900 | 3×10¹⁹ | −0.400 | +550 | +540 | +760 | +545 | +557 | 6.34×10¹⁵ |
| 900 | 10²⁰ | −0.306 | +446 | +436 | +656 | +441 | +453 | 2.11×10¹⁶ |
| 900 | 3×10²⁰ | −0.218 | +350 | +341 | +561 | +346 | +357 | 6.26×10¹⁶ |
| 900 | 10²¹ | −0.118 | +244 | +235 | +455 | +240 | +252 | 2.01×10¹⁷ |

With four different tenths of the k-points left out of the fit, the mean S at 300 K and 10¹⁹ holes per cm³ is +605.2, +604.3, +606.2 and +606.3.

With electrons, which are too heavy for band transport, so that these are formal values, BoltzTraP2's sums give the following, with S in μV/K:

| T (K) | Net doping per cm³ | Fermi level into the band (eV) | S xx | S yy | S zz | Mean S | Mean S in the second model | σ/τ (S/(m s)) |
| --- | --- | --- | --- | --- | --- | --- | --- | --- |
| 300 | 10¹⁷ | −0.261 | −937 | −902 | −945 | −937 | −931 | 2.17×10¹³ |
| 300 | 3×10¹⁷ | −0.233 | −843 | −807 | −850 | −842 | −837 | 6.50×10¹³ |
| 300 | 10¹⁸ | −0.202 | −739 | −704 | −746 | −739 | −733 | 2.17×10¹⁴ |
| 300 | 3×10¹⁸ | −0.173 | −644 | −609 | −652 | −644 | −638 | 6.50×10¹⁴ |
| 300 | 10¹⁹ | −0.142 | −540 | −505 | −548 | −540 | −535 | 2.16×10¹⁵ |
| 300 | 3×10¹⁹ | −0.114 | −445 | −410 | −453 | −445 | −440 | 6.46×10¹⁵ |
| 300 | 10²⁰ | −0.082 | −341 | −305 | −348 | −341 | −335 | 2.12×10¹⁶ |
| 300 | 3×10²⁰ | −0.053 | −244 | −208 | −251 | −243 | −239 | 6.10×10¹⁶ |
| 300 | 10²¹ | −0.017 | −130 | −95 | −137 | −130 | −127 | 1.74×10¹⁷ |
| 600 | 10¹⁷ | −0.544 | −944 | −926 | −948 | −944 | −945 | 1.08×10¹³ |
| 600 | 3×10¹⁷ | −0.487 | −850 | −831 | −853 | −850 | −851 | 3.23×10¹³ |
| 600 | 10¹⁸ | −0.425 | −746 | −727 | −749 | −746 | −747 | 1.08×10¹⁴ |
| 600 | 3×10¹⁸ | −0.368 | −651 | −633 | −654 | −651 | −652 | 3.22×10¹⁴ |
| 600 | 10¹⁹ | −0.306 | −547 | −529 | −551 | −547 | −548 | 1.07×10¹⁵ |
| 600 | 3×10¹⁹ | −0.249 | −452 | −434 | −456 | −452 | −453 | 3.21×10¹⁵ |
| 600 | 10²⁰ | −0.186 | −348 | −329 | −351 | −348 | −349 | 1.06×10¹⁶ |
| 600 | 3×10²⁰ | −0.127 | −250 | −232 | −253 | −250 | −252 | 3.05×10¹⁶ |
| 600 | 10²¹ | −0.058 | −136 | −117 | −138 | −135 | −138 | 8.85×10¹⁶ |
| 900 | 10¹⁷ | −0.828 | −945 | −847 | −940 | −945 | −948 | 7.15×10¹² |
| 900 | 3×10¹⁷ | −0.743 | −851 | −829 | −852 | −851 | −854 | 2.14×10¹³ |
| 900 | 10¹⁸ | −0.649 | −747 | −734 | −749 | −747 | −751 | 7.15×10¹³ |
| 900 | 3×10¹⁸ | −0.564 | −653 | −640 | −655 | −653 | −656 | 2.14×10¹⁴ |
| 900 | 10¹⁹ | −0.471 | −549 | −537 | −551 | −549 | −552 | 7.13×10¹⁴ |
| 900 | 3×10¹⁹ | −0.385 | −454 | −442 | −456 | −454 | −457 | 2.13×10¹⁵ |
| 900 | 10²⁰ | −0.291 | −349 | −337 | −351 | −349 | −353 | 7.02×10¹⁵ |
| 900 | 3×10²⁰ | −0.203 | −252 | −239 | −254 | −252 | −255 | 2.03×10¹⁶ |
| 900 | 10²¹ | −0.099 | −137 | −124 | −139 | −137 | −141 | 5.91×10¹⁶ |

With four different tenths of the k-points left out of the fit, the mean S at 300 K and 10¹⁹ electrons per cm³ is −540.2, −539.9, −539.4 and −539.9.

### Limits

The error bar on a Seebeck coefficient from the bands alone is its largest change when a tenth of the k-points is left out of the fit. That covers the sampling alone, and not the functional or the model. Spin–orbit coupling is left out of S6, though heavy elements make up much of a band edge in the run that relaxed the cell, so that side's mass is uncertain. No Hubbard term is added. The moments were started opposed, as in the lowest of the calculated orders, and the cell ended with 0.0 μB. That state is kept at every temperature. Any open shell's filling is the one in which the run settled, and wasn't compared with others. No power factor is given. Moments that heat has disordered would scatter the carriers and change their bands, which this calculation leaves out. The holes are so heavy that they may hop, and the Seebeck coefficient of a band then doesn't apply. The electrons are so heavy that they may hop, and the Seebeck coefficient of a band then doesn't apply. The bands are taken as rigid, and as they are at 0 K. Whether the crystal can be doped so far, or survives these temperatures, isn't decided here.
